# Simulated properties of Fr3Pd5, polymorph S20

Fr3Pd5 is treated as an alloy, with no charges. A structure search gave the polymorphs and their orderings their names. PET-MAD and PET-OMat are open learned potentials, and are named wherever they're used. These logs supplement a report on the compound, whose other calculations supply the inputs that aren't derived here.

S9, an ordered state of polymorph S20, as relaxed in r²SCAN+rVV10 with no U, in fractional coordinates:
P1; a 4.546, b 9.905, c 13.085, α 94.7, β 90.1, γ 102.9
Fr 0.969 0.805 0.081
Fr 0.463 0.800 0.407
Fr 0.474 0.818 0.760
Fr 0.690 0.238 0.591
Fr 0.181 0.230 0.918
Fr 0.679 0.219 0.240
Pd 0.344 0.554 0.953
Pd 0.848 0.564 0.653
Pd 0.838 0.542 0.251
Pd 0.315 0.494 0.748
Pd 0.808 0.481 0.046
Pd 0.305 0.474 0.347
Pd 0.324 0.513 0.150
Pd 0.325 0.515 0.549
Pd 0.828 0.523 0.450
Pd 0.829 0.523 0.849
Fr has 13 to 16 neighbours at 3.11–4.92 Å (uncounted ones from 4.17); Pd has 9 to 12 neighbours at 2.62–4.17 Å.

A calculation below may use another cell or other axes, or relax the structure again.

## Thermal expansion and heat capacity of polymorph S20

The potential here is PET-MAD (pet-mad-s v1.6.0), an open one that learned r²SCAN and covers these elements. It has no spin–orbit coupling, and no bar covers that. Fr is given a mass of 223.02, and the heat and damage of radioactive decay are left out.

A harmonic crystal doesn't expand. A real one does because its frequencies change with strain, so that straining it can lower the phonons' free energy at the cost of some elastic energy. Two routes are taken. The first expands to first order about the static structure, which gives every direction. The second finds the least of the free energy over several volumes, which also gives the bulk modulus against temperature, but it keeps the static shape of the cell at each volume. Neither includes the change of frequency that the phonons' own amplitudes bring.

### Polymorph S20

The structure (P1, 16 atoms) was taken from DFT and relaxed again in PET-MAD, since phonons need a structure at rest in the forces that are used. Its volume went from 35.774 to 36.613 Å³ per atom, a change of 2.3%, and the furthest that an atom moved within the cell was 0.109 Å. The conventional cell is then a = 4.552, b = 10.148 and c = 13.085 Å, with α = 95.3°, β = 90.0° and γ = 103.2°.

The force constants come from moving each of the 16 atoms of the primitive cell by ±0.02 Å along three axes, in a supercell of 160 atoms whose shortest repeat is 19.3 Å. On a mesh of 18×8×6 wave vectors, which avoids Γ, the frequencies reach 6.90 THz and average 2.91 THz. The lowest is 0.10 THz, so none is imaginary.

The mesh's modes are spread as follows, per atom of the crystal. Each mode is divided among the elements by their shares of its kinetic energy.

| Frequency (THz) | All | Pd | Fr |
| --- | --- | --- | --- |
| 0.00 to 0.23 | 0.0026 | 0.0011 | 0.0015 |
| 0.23 to 0.46 | 0.0177 | 0.0074 | 0.0103 |
| 0.46 to 0.69 | 0.0626 | 0.0216 | 0.0410 |
| 0.69 to 0.92 | 0.2108 | 0.0342 | 0.1766 |
| 0.92 to 1.15 | 0.3063 | 0.0607 | 0.2456 |
| 1.15 to 1.38 | 0.2195 | 0.0411 | 0.1783 |
| 1.38 to 1.61 | 0.2002 | 0.0546 | 0.1457 |
| 1.61 to 1.84 | 0.1615 | 0.0657 | 0.0958 |
| 1.84 to 2.07 | 0.1716 | 0.0749 | 0.0967 |
| 2.07 to 2.30 | 0.0880 | 0.0486 | 0.0394 |
| 2.30 to 2.53 | 0.0732 | 0.0587 | 0.0145 |
| 2.53 to 2.76 | 0.1081 | 0.0961 | 0.0120 |
| 2.76 to 2.99 | 0.2590 | 0.2070 | 0.0520 |
| 2.99 to 3.22 | 0.0477 | 0.0387 | 0.0090 |
| 3.22 to 3.45 | 0.0781 | 0.0761 | 0.0020 |
| 3.45 to 3.68 | 0.0460 | 0.0448 | 0.0012 |
| 3.68 to 3.91 | 0.0826 | 0.0816 | 0.0010 |
| 3.91 to 4.14 | 0.1110 | 0.1102 | 0.0008 |
| 4.14 to 4.37 | 0.0777 | 0.0772 | 0.0005 |
| 4.37 to 4.60 | 0.0639 | 0.0637 | 0.0003 |
| 4.60 to 4.83 | 0.0680 | 0.0678 | 0.0002 |
| 4.83 to 5.06 | 0.0556 | 0.0554 | 0.0002 |
| 5.06 to 5.29 | 0.0556 | 0.0554 | 0.0001 |
| 5.29 to 5.52 | 0.0093 | 0.0092 | 0.0000 |
| 5.52 to 5.75 | 0.0162 | 0.0161 | 0.0001 |
| 5.75 to 5.98 | 0.0231 | 0.0231 | 0.0001 |
| 5.98 to 6.21 | 0.0648 | 0.0647 | 0.0001 |
| 6.21 to 6.45 | 0.1330 | 0.1329 | 0.0001 |
| 6.45 to 6.68 | 0.0962 | 0.0962 | 0.0001 |
| 6.68 to 6.91 | 0.0903 | 0.0902 | 0.0001 |

#### Heat capacity and entropy

With x = hν/kT, a mode adds k·x²eˣ/(eˣ − 1)² to the heat capacity, k[x/(eˣ − 1) − ln(1 − e⁻ˣ)] to the entropy, and hν/2 + kT ln(1 − e⁻ˣ) to the free energy. These are averaged over the mesh, and given per atom. The mean square frequency is 11.93 THz², which corresponds to a Debye temperature of (h/k)·√(5⟨ν²⟩/3) = 214 K.

| T (K) | Free energy (meV) | Energy (meV) | Entropy (k) | Cv (k) | Cv (J/(g K)) |
| --- | --- | --- | --- | --- | --- |
| 0 | 18.03 | 18.03 | 0.0000 | 0.0000 | 0.0000 |
| 30 | 17.37 | 19.29 | 0.7458 | 1.1538 | 0.0639 |
| 40 | 16.56 | 20.44 | 1.1257 | 1.4906 | 0.0825 |
| 50 | 15.43 | 21.84 | 1.4882 | 1.7577 | 0.0973 |
| 75 | 11.33 | 26.17 | 2.2957 | 2.2141 | 0.1226 |
| 100 | 5.63 | 31.25 | 2.9721 | 2.4774 | 0.1372 |
| 125 | −1.40 | 36.77 | 3.5432 | 2.6343 | 0.1459 |
| 150 | −9.57 | 42.55 | 4.0328 | 2.7323 | 0.1513 |
| 200 | −28.75 | 54.59 | 4.8357 | 2.8409 | 0.1573 |
| 250 | −51.01 | 66.96 | 5.4761 | 2.8954 | 0.1603 |
| 300 | −75.78 | 79.51 | 6.0069 | 2.9263 | 0.1620 |
| 350 | −102.67 | 92.16 | 6.4595 | 2.9453 | 0.1631 |
| 400 | −131.36 | 104.88 | 6.8537 | 2.9579 | 0.1638 |
| 450 | −161.66 | 117.64 | 7.2026 | 2.9666 | 0.1643 |
| 500 | −193.38 | 130.44 | 7.5155 | 2.9729 | 0.1646 |
| 600 | −260.55 | 156.10 | 8.0584 | 2.9811 | 0.1651 |
| 700 | −332.03 | 181.81 | 8.5183 | 2.9861 | 0.1654 |
| 800 | −407.19 | 207.55 | 8.9173 | 2.9893 | 0.1655 |
| 900 | −485.58 | 233.32 | 9.2695 | 2.9916 | 0.1657 |
| 1000 | −566.84 | 259.11 | 9.5848 | 2.9932 | 0.1657 |

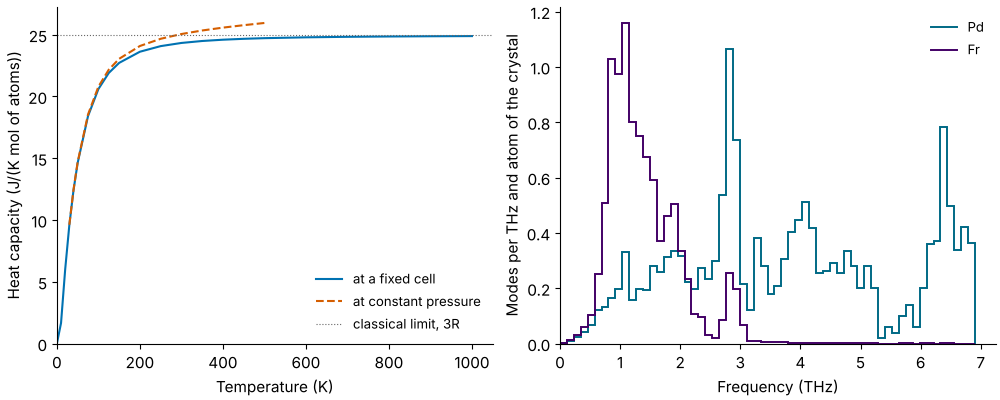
The lattice's heat capacity in S20 (left), and the density of the phonons from which it comes, divided among the elements by their shares of each mode's kinetic energy (right). The curve at constant pressure ends before the strain from warming passes 1.7% in the mean or 3% in one direction.

#### Stiffness

The cell was strained by ±0.6% in each of the six Voigt directions, with shears as engineering strains, and its atoms were relaxed each time. x, y and z are the Cartesian axes in which the conventional cell's unit vectors are a = (1.000, −0.004, 0.000), b = (−0.225, 0.974, 0.000), c = (0.000, −0.094, 0.996). Stresses are in GPa, and positive in tension.

| Strain | xx | yy | zz | yz | xz | xy | Energy (meV/atom) | Largest shift (Å) |
| --- | --- | --- | --- | --- | --- | --- | --- | --- |
| +xx | 0.488 | 0.014 | 0.164 | −0.013 | 0.000 | −0.001 | 0.337 | 0.012 |
| −xx | −0.506 | −0.016 | −0.173 | 0.013 | 0.000 | 0.001 | 0.345 | 0.013 |
| +yy | 0.013 | 0.141 | 0.010 | 0.009 | 0.000 | 0.001 | 0.099 | 0.011 |
| −yy | −0.017 | −0.161 | −0.014 | −0.008 | 0.000 | 0.000 | 0.108 | 0.010 |
| +zz | 0.164 | 0.012 | 0.502 | −0.048 | 0.000 | −0.001 | 0.346 | 0.015 |
| −zz | −0.172 | −0.013 | −0.520 | 0.052 | −0.001 | 0.001 | 0.354 | 0.017 |
| +yz | −0.013 | 0.004 | −0.051 | 0.039 | 0.000 | 0.001 | 0.026 | 0.008 |
| −yz | 0.012 | −0.013 | 0.050 | −0.037 | 0.000 | −0.001 | 0.025 | 0.008 |
| +xz | −0.003 | 0.000 | 0.000 | 0.000 | 0.172 | −0.014 | 0.118 | 0.002 |
| −xz | −0.003 | −0.001 | −0.001 | 0.000 | −0.173 | 0.014 | 0.118 | 0.002 |
| +xy | −0.001 | −0.002 | −0.001 | −0.001 | −0.014 | 0.018 | 0.013 | 0.015 |
| −xy | 0.000 | −0.003 | 0.000 | −0.002 | 0.014 | −0.018 | 0.012 | 0.015 |

Each column of the stiffness is the difference between two such stresses over 0.012. So C₁₁ = (0.488 − (−0.506))/0.012 = 82.8 GPa. Making the matrix symmetric and giving it the relaxed structure's symmetry changes no entry by more than 0.1 GPa.

| C (GPa) | xx | yy | zz | yz | xz | xy |
| --- | --- | --- | --- | --- | --- | --- |
| xx | 82.8 | 2.5 | 28.1 | −2.1 | 0.0 | −0.1 |
| yy | 2.5 | 25.1 | 2.1 | 1.4 | 0.1 | 0.1 |
| zz | 28.1 | 2.1 | 85.2 | −8.4 | 0.1 | −0.1 |
| yz | −2.1 | 1.4 | −8.4 | 6.3 | 0.0 | 0.1 |
| xz | 0.0 | 0.1 | 0.1 | 0.0 | 28.7 | −2.4 |
| xy | −0.1 | 0.1 | −0.1 | 0.1 | −2.4 | 3.1 |

Its least eigenvalue is 2.8 GPa, so it resists every strain. Its inverse is the compliance S, and one over the sum of S's upper left nine entries is the static bulk modulus under even pressure, 18.3 GPa.

#### Grüneisen parameters

The force constants were calculated again in each of the twelve strained cells. A mode with eigenvector e and angular frequency ω then has γᵢ = −⟨e|∂D/∂εᵢ|e⟩/(2ω²) = −∂ln ω/∂εᵢ, where D is the dynamical matrix, and its volume parameter is the mean of γ along x, y and z. The optical modes at Γ are these. Modes within 0.005 THz share their mean.

| Mode | THz | Mostly | γ xx | γ yy | γ zz | γ volume |
| --- | --- | --- | --- | --- | --- | --- |
| 4 | 0.71 | Pd 54% | −0.08 | 8.32 | −5.64 | 0.87 |
| 5 | 0.76 | Fr 52% | −0.25 | 8.14 | −2.36 | 1.84 |
| 6 | 0.80 | Fr 100% | 2.85 | −0.08 | −0.20 | 0.86 |
| 7 | 0.81 | Fr 99% | 4.18 | −0.97 | 0.71 | 1.31 |
| 8 | 0.83 | Fr 99% | 6.73 | 5.22 | −0.53 | 3.81 |
| 9 | 0.86 | Fr 95% | 2.25 | 7.60 | 2.17 | 4.01 |
| 10 | 0.94 | Fr 98% | 2.56 | −0.29 | 2.04 | 1.44 |
| 11 | 0.96 | Fr 61% | 1.92 | −0.55 | 2.78 | 1.38 |
| 12 | 0.97 | Fr 89% | 3.54 | 3.87 | 1.19 | 2.86 |
| 13 | 1.13 | Pd 50% | 5.18 | −1.04 | −2.07 | 0.69 |
| 14 | 1.14 | Fr 72% | 0.11 | −0.30 | −1.31 | −0.50 |
| 15 | 1.32 | Fr 89% | 0.82 | 0.10 | 2.84 | 1.25 |
| 16 | 1.46 | Fr 97% | 0.70 | 1.62 | 2.92 | 1.75 |
| 17 | 1.52 | Fr 92% | 1.01 | 1.80 | 2.86 | 1.89 |
| 18 | 1.59 | Pd 57% | −1.87 | 1.55 | −1.14 | −0.48 |
| 19 | 1.84 | Fr 52% | 0.28 | 2.95 | 0.33 | 1.19 |
| 20 | 1.93 | Pd 65% | −0.82 | 2.25 | −0.24 | 0.40 |
| 21 | 1.98 | Pd 84% | −0.66 | 1.46 | −2.20 | −0.47 |
| 22 | 2.09 | Fr 90% | 0.97 | 2.98 | −0.82 | 1.04 |
| 23 | 2.13 | Pd 98% | 3.58 | −0.11 | −0.86 | 0.87 |
| 24 | 2.22 | Pd 99% | 4.18 | −0.50 | −1.04 | 0.88 |
| 25 | 2.35 | Fr 86% | 0.47 | 2.87 | 0.16 | 1.17 |
| 26 | 2.36 | Fr 54% | 0.29 | 2.06 | 0.42 | 0.92 |
| 27 | 2.73 | Pd 84% | 0.22 | 0.74 | −0.86 | 0.04 |
| 28 | 2.76 | Pd 86% | 0.31 | 0.84 | −0.71 | 0.14 |
| 29 | 2.90 | Pd 79% | −0.22 | 1.18 | −0.74 | 0.08 |
| 30 | 2.91 | Pd 78% | −0.13 | 1.20 | −0.95 | 0.04 |
| 31 | 2.93 | Pd 68% | −0.35 | 1.23 | −0.80 | 0.03 |
| 32 | 3.26 | Pd 97% | 0.94 | 0.59 | 0.10 | 0.54 |
| 33 | 3.77 | Pd 100% | 4.02 | 0.05 | −0.37 | 1.23 |
| 34 | 3.97 | Pd 99% | 2.66 | 0.07 | 2.31 | 1.68 |
| 35 | 3.98 | Pd 100% | 4.49 | −0.10 | 0.52 | 1.64 |
| 36 | 4.02 | Pd 98% | 1.58 | 0.13 | 2.85 | 1.52 |
| 37 | 4.05 | Pd 96% | 0.11 | 0.34 | 3.95 | 1.47 |
| 38 | 4.86 | Pd 100% | 1.36 | −0.01 | 3.21 | 1.52 |
| 39 | 4.87 | Pd 100% | 1.53 | −0.02 | 3.13 | 1.54 |
| 40 | 5.02 | Pd 100% | 4.62 | −0.20 | −0.24 | 1.39 |
| 41 | 5.17 | Pd 100% | 3.96 | −0.01 | 0.47 | 1.47 |
| 42 | 6.04 | Pd 100% | 0.40 | −0.03 | 4.89 | 1.75 |
| 43 | 6.17 | Pd 100% | 0.81 | 0.05 | 4.57 | 1.81 |
| 44 | 6.33 | Pd 100% | 1.00 | 0.01 | 4.36 | 1.79 |
| 45 | 6.35 | Pd 100% | 1.06 | 0.03 | 4.43 | 1.84 |
| 46 | 6.39 | Pd 100% | 4.46 | −0.07 | 1.39 | 1.93 |
| 47 | 6.51 | Pd 100% | 4.16 | −0.02 | 1.63 | 1.93 |
| 48 | 6.79 | Pd 100% | 3.86 | −0.09 | 1.67 | 1.81 |

Over the whole mesh, with the branches numbered by frequency at each wave vector:

| Branch | Range (THz) | Mean γ | Its standard deviation | Heat capacity at 300 K (k) | Mostly |
| --- | --- | --- | --- | --- | --- |
| 1 | 0.10 to 0.92 | 2.20 | 1.63 | 0.999 | Fr 65% |
| 2 | 0.18 to 0.95 | 1.65 | 1.13 | 0.999 | Fr 75% |
| 3 | 0.30 to 1.02 | 1.32 | 1.12 | 0.999 | Fr 75% |
| 4 | 0.59 to 1.06 | 1.43 | 1.17 | 0.998 | Fr 81% |
| 5 | 0.73 to 1.09 | 1.06 | 0.91 | 0.998 | Fr 81% |
| 6 | 0.75 to 1.12 | 0.98 | 1.10 | 0.998 | Fr 80% |
| 7 | 0.79 to 1.15 | 0.99 | 1.16 | 0.998 | Fr 81% |
| 8 | 0.82 to 1.20 | 1.60 | 0.44 | 0.998 | Fr 90% |
| 9 | 0.85 to 1.24 | 1.64 | 0.54 | 0.997 | Fr 91% |
| 10 | 0.90 to 1.31 | 1.27 | 0.64 | 0.997 | Fr 88% |
| 11 | 0.97 to 1.38 | 1.36 | 0.79 | 0.997 | Fr 88% |
| 12 | 0.98 to 1.46 | 0.76 | 0.80 | 0.997 | Fr 78% |
| 13 | 1.07 to 1.50 | 0.99 | 0.79 | 0.996 | Fr 78% |
| 14 | 1.16 to 1.53 | 1.07 | 0.35 | 0.996 | Fr 74% |
| 15 | 1.30 to 1.57 | 1.09 | 0.39 | 0.995 | Fr 70% |
| 16 | 1.36 to 1.64 | 0.98 | 0.42 | 0.995 | Fr 62% |
| 17 | 1.50 to 1.75 | 1.03 | 0.51 | 0.994 | Fr 62% |
| 18 | 1.58 to 1.81 | 0.91 | 0.54 | 0.994 | Fr 57% |
| 19 | 1.66 to 1.87 | 1.15 | 0.45 | 0.993 | Fr 63% |
| 20 | 1.82 to 2.08 | 0.91 | 0.44 | 0.992 | Fr 63% |
| 21 | 1.87 to 2.13 | 0.74 | 0.50 | 0.992 | Fr 58% |
| 22 | 1.93 to 2.21 | 0.77 | 0.39 | 0.991 | Pd 51% |
| 23 | 1.98 to 2.73 | 0.85 | 0.31 | 0.989 | Pd 71% |
| 24 | 2.01 to 2.77 | 0.55 | 0.43 | 0.987 | Pd 73% |
| 25 | 2.24 to 2.79 | 0.50 | 0.36 | 0.986 | Pd 79% |
| 26 | 2.37 to 2.82 | 0.42 | 0.30 | 0.985 | Pd 85% |
| 27 | 2.56 to 2.86 | 0.34 | 0.25 | 0.984 | Pd 88% |
| 28 | 2.76 to 2.87 | 0.17 | 0.12 | 0.983 | Pd 81% |
| 29 | 2.84 to 2.94 | 0.13 | 0.19 | 0.982 | Pd 80% |
| 30 | 2.85 to 3.08 | 0.32 | 0.42 | 0.982 | Pd 80% |
| 31 | 2.90 to 3.32 | 0.73 | 0.52 | 0.980 | Pd 81% |
| 32 | 3.24 to 3.49 | 1.06 | 0.37 | 0.977 | Pd 97% |
| 33 | 3.34 to 3.83 | 1.49 | 0.20 | 0.973 | Pd 99% |
| 34 | 3.46 to 3.91 | 1.44 | 0.30 | 0.970 | Pd 98% |
| 35 | 3.85 to 4.17 | 1.61 | 0.08 | 0.967 | Pd 99% |
| 36 | 4.00 to 4.34 | 1.59 | 0.06 | 0.965 | Pd 99% |
| 37 | 4.04 to 4.54 | 1.56 | 0.05 | 0.962 | Pd 99% |
| 38 | 4.08 to 4.75 | 1.58 | 0.07 | 0.959 | Pd 100% |
| 39 | 4.39 to 4.96 | 1.55 | 0.05 | 0.954 | Pd 100% |
| 40 | 4.49 to 5.24 | 1.56 | 0.08 | 0.951 | Pd 100% |
| 41 | 4.78 to 5.31 | 1.55 | 0.09 | 0.947 | Pd 100% |
| 42 | 5.22 to 6.02 | 1.75 | 0.06 | 0.933 | Pd 100% |
| 43 | 5.99 to 6.29 | 1.86 | 0.05 | 0.923 | Pd 100% |
| 44 | 6.02 to 6.37 | 1.86 | 0.06 | 0.920 | Pd 100% |
| 45 | 6.35 to 6.62 | 1.84 | 0.05 | 0.916 | Pd 100% |
| 46 | 6.39 to 6.63 | 1.82 | 0.04 | 0.915 | Pd 100% |
| 47 | 6.52 to 6.88 | 1.81 | 0.04 | 0.910 | Pd 100% |
| 48 | 6.73 to 6.90 | 1.86 | 0.04 | 0.907 | Pd 100% |

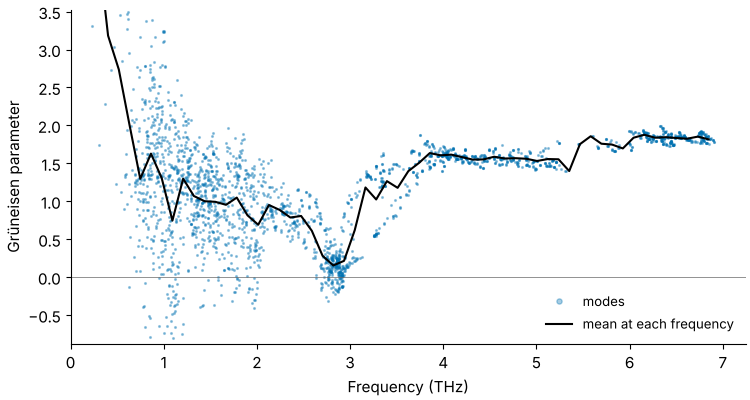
The volume Grüneisen parameters of 2,500 modes of S20 picked at random from the mesh, of which 24 lie outside the plot. A positive one softens as the crystal swells. Modes with a negative one hold 5.2% of the heat capacity at 300 K.

#### Expansion to first order

Warming at a fixed cell builds up a thermal pressure, positive in compression, whose slope with temperature is Σ c·γᵢ/V over the modes, where c is a mode's heat capacity. Letting the cell yield turns that into α = S·Σ c·γ/V. At 300 K, Cv = 2.9263 k per atom and V = 36.613 Å³ per atom, so Cv/V = 1.1035 MPa/K.

| Direction | γ, weighted by heat capacity | Thermal pressure's slope (MPa/K) | α (10⁻⁶/K) |
| --- | --- | --- | --- |
| xx | 1.628 | 1.797 | 19.53 |
| yy | 1.146 | 1.265 | 50.99 |
| zz | 0.809 | 0.893 | −1.63 |
| yz | −0.216 | −0.238 | −45.40 |
| xz | 0.037 | 0.041 | 2.04 |
| xy | 0.019 | 0.021 | 9.57 |

The first three add up to a volume coefficient of 68.9×10⁻⁶/K, and the shears are engineering strains. The tensor's principal values are −10.3, 19.3, 59.9×10⁻⁶/K. Zero-point motion alone swells the static cell by 0.38% in volume. The heat capacity at constant pressure adds T·V·α·C·α, which is 0.0869 k per atom at 300 K.

| T (K) | γ = αBV/Cv | α along a (10⁻⁶/K) | along b | along c | α volume | Volume over the static one (%) | Cp (J/(K mol of atoms)) |
| --- | --- | --- | --- | --- | --- | --- | --- |
| 30 | 1.529 | 7.39 | 31.60 | −2.32 | 36.42 | 0.437 | 9.616 |
| 40 | 1.416 | 9.30 | 36.92 | −2.37 | 43.57 | 0.477 | 12.437 |
| 50 | 1.343 | 10.95 | 40.15 | −2.03 | 48.72 | 0.523 | 14.681 |
| 75 | 1.245 | 14.08 | 44.01 | −0.64 | 56.89 | 0.657 | 18.539 |
| 100 | 1.200 | 16.02 | 45.52 | 0.55 | 61.39 | 0.805 | 20.795 |
| 125 | 1.177 | 17.22 | 46.23 | 1.38 | 64.03 | 0.962 | 22.166 |
| 150 | 1.164 | 17.97 | 46.63 | 1.93 | 65.67 | 1.124 | 23.049 |
| 200 | 1.151 | 18.82 | 47.02 | 2.56 | 67.48 | 1.458 | 24.084 |
| 250 | 1.144 | 19.25 | 47.20 | 2.89 | 68.38 | 1.798 | 24.667 |
| 300 | 1.140 | 19.50 | 47.29 | 3.08 | 68.89 | 2.141 | 25.053 |
| 350 | 1.138 | 19.65 | 47.35 | 3.20 | 69.21 | 2.486 | 25.339 |
| 400 | 1.137 | 19.75 | 47.39 | 3.28 | 69.42 | 2.833 | 25.570 |
| 450 | 1.136 | 19.82 | 47.42 | 3.34 | 69.56 | 3.180 | 25.769 |
| 500 | 1.135 | 19.87 | 47.44 | 3.38 | 69.67 | 3.528 | 25.947 |

Under 30 K the mesh is too coarse for the few modes that count. By 600 K the strain from warming has passed 1.7% in the mean or 3% in one direction, and a theory of first order gives no value.

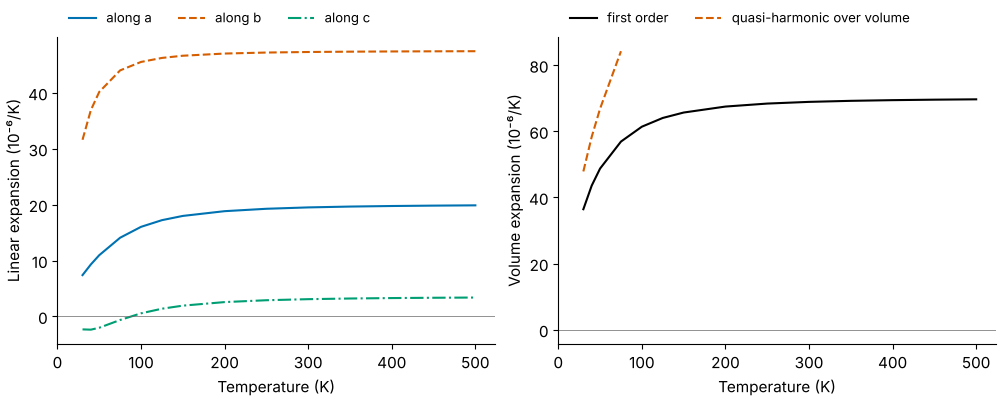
The coefficients of thermal expansion of S20, along the conventional cell's axes to first order (left) and of its volume (right). The first-order curves end before the strain from warming passes 1.7% in the mean or 3% in one direction. The quasi-harmonic curve ends where its least free energy leaves the volumes in the fit, or at 1,000 K.

#### The quasi-harmonic approximation over volume

At each of these volumes the cell's shape and the atoms were relaxed in the static potential, and the phonons were calculated again. Energies are in meV per atom, the static one being measured from the static minimum.

| Change (%) | Volume (Å³/atom) | Static energy | Static pressure (GPa) | Lowest mode (THz) | Mean (THz) | Phonons' free energy at 0 K | 300 K | 600 K | 900 K | In the fit |
| --- | --- | --- | --- | --- | --- | --- | --- | --- | --- | --- |
| −3.5 | 35.332 | 2.98 | 0.786 | 0.12 | 2.994 | 18.57 | −73.37 | −255.81 | −478.49 | yes |
| −2.0 | 35.881 | 0.92 | 0.420 | 0.12 | 2.962 | 18.38 | −73.98 | −256.99 | −480.25 | yes |
| −1.0 | 36.247 | 0.22 | 0.197 | 0.11 | 2.934 | 18.20 | −74.86 | −258.73 | −482.86 | yes |
| 0.0 | 36.613 | 0.00 | 0.000 | 0.10 | 2.907 | 18.03 | −75.78 | −260.55 | −485.58 | yes |
| 1.0 | 36.980 | 0.20 | −0.169 | 0.09 | 2.883 | 17.88 | −76.64 | −262.23 | −488.08 | yes |
| 2.0 | 37.346 | 0.35 | −0.056 | 0.13 | 2.928 | 18.16 | −73.94 | −256.86 | −480.03 | no |
| 3.5 | 37.895 | 0.99 | −0.307 | 0.13 | 2.895 | 17.96 | −74.84 | −258.62 | −482.67 | no |
| 5.0 | 38.444 | 2.30 | −0.409 | 0.04i | 2.841 | 17.62 | −77.60 | −264.08 | −490.83 | no |
| 7.0 | 39.176 | 1.64 | 0.206 | 0.07 | 2.842 | 17.63 | −80.06 | −269.05 | −498.29 | no |
| 9.5 | 40.092 | 1.29 | −0.134 | 0.09 | 2.824 | 17.52 | −79.66 | −268.24 | −497.08 | no |

Modes that are imaginary or under 0.1 THz are left out of the sums, and take their entropy with them. So the fit uses the longest run of volumes round the static one in which a real lowest mode keeps a third of its frequency, the share that is left out changes by under 0.05%, the cell relaxed, and the results lie on smooth curves.

The static energy is fitted by a third-order Birch–Murnaghan curve, which gives the calculated pressures within 0.02 GPa, and the phonons' free energy by a parabola, which misses it at 300 K by at most 0.130 meV per atom. Their sum F is least at the equilibrium volume. There B = V·∂²F/∂V², α = (∂s/∂V)/B with s the entropy, and Cp = Cv + T·V·B·α².

| T (K) | Volume (Å³/atom) | B (GPa) | α volume (10⁻⁶/K) | The same to first order | Cp (J/(K mol of atoms)) |
| --- | --- | --- | --- | --- | --- |
| 0 | 36.7674 | 17.2 | 0.0 | 0.0 | 0.000 |
| 50 | 36.8358 | 16.1 | 66.8 | 48.7 | 14.744 |
| 75 | 36.9054 | 15.2 | 84.2 | 56.9 | 18.643 |

By 100 K the least free energy has left the volumes in the fit, and no value is given.

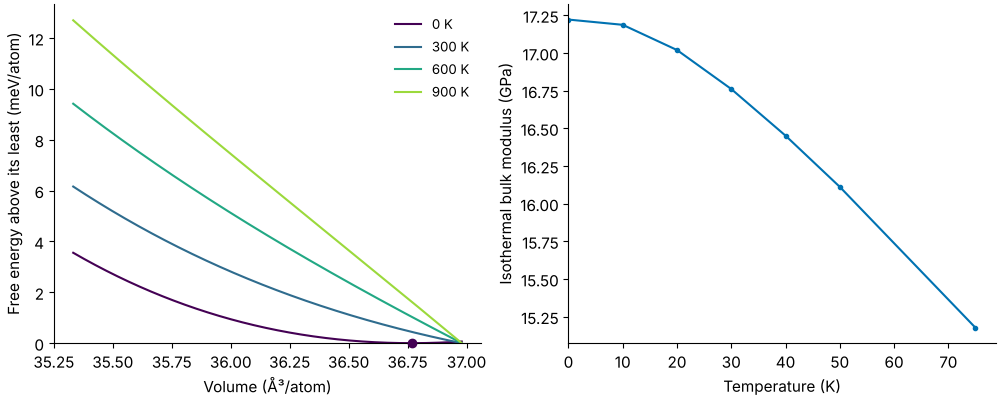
The fitted quasi-harmonic free energy of S20 against volume, each curve measured from its own lowest value, with a dot on each minimum that lies inside the range (left). The bulk modulus is the curvature at the minimum (right).

#### Error bars

The first-order calculation was repeated with a supercell of 80 atoms, a mesh of 14×6×4 and strains of ±1.0%. Its lowest mode is 0.15 THz. At 300 K the two runs give the following.

| Run | α along a (10⁻⁶/K) | along b | along c | α volume | γ = αBV/Cv | Static B (GPa) | Cp (J/(K mol of atoms)) | Entropy (J/(K mol of atoms)) |
| --- | --- | --- | --- | --- | --- | --- | --- | --- |
| Main | 19.50 | 47.29 | 3.08 | 68.89 | 1.14 | 18.27 | 25.05 | 49.94 |
| Repeated | 19.51 | 45.09 | 2.94 | 66.55 | 1.10 | 18.29 | 25.01 | 49.94 |

The potential was tested against r²SCAN+rVV10 in a cell of 16 atoms of S20, at rest and with every atom moved at random by about 0.06 Å along each axis, one way and then the opposite way. The part of the forces that changes sign is harmonic, and the part that keeps its sign is anharmonic.

| Part | DFT's rms force (eV/Å) | The potential's over DFT's, by least squares | Rms miss |
| --- | --- | --- | --- |
| Harmonic | 0.3847 | 1.11 | 15% |
| Anharmonic | 0.0659 | 1.06 | 24% |

Scaling each set of constants to match DFT gives a further row. The expansion goes as the cubic constants over the square of the harmonic ones, γ as their plain ratio, B as the harmonic ones, and the entropy as −1.5R times their logarithm.

| Value | Source | Arithmetic | Change |
| --- | --- | --- | --- |
| Volume expansion, first order (10⁻⁶/K) | supercell, mesh and strain | 66.55 − 68.89 | −2.34 |
| Volume expansion, first order (10⁻⁶/K) | the potential against DFT | 68.89 × (1.11²/1.06 − 1) | 11.18 |
| Grüneisen parameter, αBV/Cv | supercell, mesh and strain | 1.10 − 1.14 | −0.04 |
| Grüneisen parameter, αBV/Cv | the potential against DFT | 1.14 × (1.11/1.06 − 1) | 0.05 |
| Cp (J/(K mol of atoms)) | supercell, mesh and strain | 25.01 − 25.05 | −0.04 |
| Cp (J/(K mol of atoms)) | the expansion's bar | 2 × 11.42/89.49 × 0.72, which is Cp − Cv; 89.49 is the sum of the principal expansions without their signs | 0.18 |
| Vibrational entropy (J/(K mol of atoms)) | supercell, mesh and strain | 49.94 − 49.94 | 0.00 |
| Vibrational entropy (J/(K mol of atoms)) | the potential against DFT | 1.5R × ln 1.11 | 1.30 |
| Static bulk modulus (GPa) | supercell, mesh and strain | 18.29 − 18.27 | 0.02 |
| Static bulk modulus (GPa) | the potential against DFT | 18.27 × (1/1.11 − 1) | −1.81 |

A value's bar is the root of the sum of the squares of its changes, and at least one in the last place that is printed.

### The polymorph's values

| At 300 K | Value | Error bar | The bar covers |
| --- | --- | --- | --- |
| Volume expansion, first order (10⁻⁶/K) | 68.9 | ±11.4 | supercell, mesh and strain; the potential against DFT |
| Grüneisen parameter, αBV/Cv | 1.14 | ±0.06 | supercell, mesh and strain; the potential against DFT |
| Cp (J/(K mol of atoms)) | 25.05 | ±0.18 | supercell, mesh and strain; the expansion's bar |
| Vibrational entropy (J/(K mol of atoms)) | 49.94 | ±1.30 | supercell, mesh and strain; the potential against DFT |
| Static bulk modulus (GPa) | 18.3 | ±1.8 | supercell, mesh and strain; the potential against DFT |
| Cp (J/(g K)) | 0.167 | ±0.001 | supercell, mesh and strain; the expansion's bar |
| Debye temperature of the hot limit, from the mean square frequency (K) | 214 | not calculated | nothing |

The linear expansion of S20 at 300 K, to first order and in 10⁻⁶/K, is:

| Run | Along a | Along b | Along c | Least principal value | Middle | Greatest |
| --- | --- | --- | --- | --- | --- | --- |
| Main | 19.5 | 47.3 | 3.1 | −10.3 | 19.3 | 59.9 |
| Repeated with other settings | 19.5 | 45.1 | 2.9 | −9.8 | 19.3 | 57.0 |

As a test, six supercells were drawn from the harmonic phonons' own distribution of displacements, with zero-point motion. This is the rms force that the harmonic constants miss in them, as a share of the whole, at the first of 100, 300 and 600 K where it passes 40%. A large share need not shift an element's mean frequency much.

| T (K) | All atoms of S20 | Pd | Fr |
| --- | --- | --- | --- |
| 600 | 35% | 34% | 44% |

No bar covers anharmonicity beyond the quasi-harmonic level or the functional's error. The test against DFT enters only as overall ratios of the forces in a fixed cell, and strains nothing, so the potential's error can be far over these bars, most of all in the bulk modulus. For S20 the route over volume gave too little to compare with, so the expansion's bar lacks the two theories' difference, which may be its largest part. For Fr in S20 44% of the rms force isn't harmonic at 600 K, so that element's motion is rough from there. Values above room temperature assume that the phase survives. The electrons' heat capacity is left out.

## Thermal conductivity of the lattice of polymorph S20

The potential here is PET-MAD (pet-mad-s v1.6.0), an open one that learned r²SCAN and covers these elements. It has no spin–orbit coupling, and no bar covers that. Fr is given a mass of 223.02, and the heat and damage of radioactive decay are left out.

Phonons carry heat in two ways. Each mode travels as a particle until it is scattered, which gives κ = Σ c·v·v·τ/V from its heat capacity c, group velocity v and lifetime τ. Where branches lie closer together than their widths, heat also passes between them like a wave. That second part, the coherence, comes from the terms of the Green–Kubo formula that join two different branches at one wave vector, each weighted by a Lorentzian of their difference in frequency with the sum of their widths. It is negligible in simple crystals, but its share grows with temperature, and it can dominate in large or soft cells. Both need the modes' widths, and so the cubic part of the energy.

### Polymorph S20

The structure (16 atoms in the primitive cell) is at rest in the potential, and its harmonic constants come from a supercell of 160 atoms.

#### How anharmonic it is

Six supercells were drawn at each temperature from the harmonic phonons' own distribution of displacements, with zero-point motion and without modes under 0.3 THz. The measure is the rms of the force that the harmonic constants miss, over the rms of the whole force. Perturbation theory is taken here to be rough where that passes 0.4.

| T (K) | All atoms | Pd | Fr |
| --- | --- | --- | --- |
| 100 | 0.170 | 0.163 | 0.222 |
| 300 | 0.268 | 0.259 | 0.334 |
| 600 | 0.352 | 0.338 | 0.441 |

#### Third-order force constants

Each atom of the primitive cell was moved by ±0.03 Å along each axis, together with each atom within 6.81 Å of it, in a supercell of 80 atoms. That took 18,576 supercells. From the force F on a third atom, Φ = −[F(+,+) − F(+,−) − F(−,+) + F(−,−)]/(4h²), where h is the step. The constants were kept for the 9,664 ordered sets of three atoms, the first in the primitive cell, that all lie within that range of one another. They should not depend on the order of the three, and averaging over the orders changed them by 0.39%. They should also sum to zero over any one atom, since moving the whole crystal costs nothing. The cut-off breaks that rule slightly, and restoring it changed them by 2.00%.

#### Widths

A mode decays into two others, or merges with one, at a rate given by the golden rule, and its width is that rate over 2π. The sum runs over a mesh of 420 wave vectors, of which 212 are distinct, with tetrahedra for the conservation of energy. Natural isotopes add a width that doesn't depend on temperature. Widths here are full widths in THz, and a lifetime is τ = 1/(2π × width). These are the optical modes at Γ. The rule fails for a mode that is wider than its frequency, and overstates the isotopes' width in a flat branch.

| Mode | THz | Width at 100 K | 300 K | 600 K | From isotopes | Lifetime at 300 K (ps) |
| --- | --- | --- | --- | --- | --- | --- |
| 4 | 0.71 | 0.0294 | 0.0909 | 0.1822 | 0.0000 | 1.75 |
| 5 | 0.76 | 0.0242 | 0.0750 | 0.1504 | 0.0000 | 2.12 |
| 6 | 0.80 | 0.0071 | 0.0221 | 0.0443 | 0.0000 | 7.21 |
| 7 | 0.81 | 0.0091 | 0.0284 | 0.0571 | 0.0000 | 5.59 |
| 8 | 0.83 | 0.0183 | 0.0565 | 0.1133 | 0.0000 | 2.82 |
| 9 | 0.86 | 0.0218 | 0.0669 | 0.1341 | 0.0000 | 2.38 |
| 10 | 0.94 | 0.0125 | 0.0387 | 0.0775 | 0.0000 | 4.12 |
| 11 | 0.96 | 0.0168 | 0.0523 | 0.1050 | 0.0000 | 3.04 |
| 12 | 0.97 | 0.0200 | 0.0616 | 0.1236 | 0.0000 | 2.58 |
| 13 | 1.13 | 0.0138 | 0.0433 | 0.0869 | 0.0000 | 3.68 |
| 14 | 1.14 | 0.0124 | 0.0385 | 0.0772 | 0.0001 | 4.13 |
| 15 | 1.32 | 0.0086 | 0.0269 | 0.0539 | 0.0000 | 5.92 |
| 16 | 1.46 | 0.0156 | 0.0474 | 0.0949 | 0.0000 | 3.36 |
| 17 | 1.52 | 0.0161 | 0.0486 | 0.0973 | 0.0000 | 3.27 |
| 18 | 1.59 | 0.0117 | 0.0372 | 0.0749 | 0.0003 | 4.24 |
| 19 | 1.84 | 0.0530 | 0.1613 | 0.3232 | 0.0004 | 0.984 |
| 20 | 1.93 | 0.0278 | 0.0897 | 0.1809 | 0.0007 | 1.76 |
| 21 | 1.98 | 0.0268 | 0.0870 | 0.1756 | 0.0013 | 1.80 |
| 22 | 2.09 | 0.0521 | 0.1566 | 0.3133 | 0.0000 | 1.02 |
| 23 | 2.13 | 0.0282 | 0.1012 | 0.2064 | 0.0003 | 1.57 |
| 24 | 2.22 | 0.0361 | 0.1212 | 0.2454 | 0.0003 | 1.31 |
| 25 | 2.35 | 0.0367 | 0.1099 | 0.2198 | 0.0002 | 1.45 |
| 26 | 2.36 | 0.0297 | 0.0914 | 0.1835 | 0.0009 | 1.72 |
| 27 | 2.73 | 0.0282 | 0.0902 | 0.1817 | 0.0027 | 1.71 |
| 28 | 2.76 | 0.0421 | 0.1308 | 0.2627 | 0.0045 | 1.18 |
| 29 | 2.90 | 0.0271 | 0.0853 | 0.1716 | 0.0071 | 1.72 |
| 30 | 2.91 | 0.0262 | 0.0821 | 0.1650 | 0.0103 | 1.72 |
| 31 | 2.93 | 0.0325 | 0.0976 | 0.1953 | 0.0036 | 1.57 |
| 32 | 3.26 | 0.0214 | 0.0662 | 0.1329 | 0.0093 | 2.11 |
| 33 | 3.77 | 0.0421 | 0.1328 | 0.2671 | 0.0027 | 1.17 |
| 34 | 3.97 | 0.0376 | 0.1191 | 0.2398 | 0.0028 | 1.31 |
| 35 | 3.98 | 0.0373 | 0.1201 | 0.2421 | 0.0053 | 1.27 |
| 36 | 4.02 | 0.0392 | 0.1257 | 0.2534 | 0.0024 | 1.24 |
| 37 | 4.05 | 0.0370 | 0.1148 | 0.2306 | 0.0016 | 1.37 |
| 38 | 4.86 | 0.0416 | 0.1270 | 0.2547 | 0.0039 | 1.22 |
| 39 | 4.87 | 0.0444 | 0.1369 | 0.2748 | 0.0043 | 1.13 |
| 40 | 5.02 | 0.0604 | 0.1773 | 0.3541 | 0.0028 | 0.884 |
| 41 | 5.17 | 0.0425 | 0.1242 | 0.2480 | 0.0047 | 1.23 |
| 42 | 6.04 | 0.0589 | 0.1588 | 0.3142 | 0.0039 | 0.978 |
| 43 | 6.17 | 0.0537 | 0.1428 | 0.2820 | 0.0193 | 0.982 |
| 44 | 6.33 | 0.0487 | 0.1290 | 0.2545 | 0.0018 | 1.22 |
| 45 | 6.35 | 0.0560 | 0.1479 | 0.2918 | 0.0277 | 0.906 |
| 46 | 6.39 | 0.0871 | 0.2281 | 0.4496 | 0.0156 | 0.653 |
| 47 | 6.51 | 0.1307 | 0.3394 | 0.6685 | 0.0036 | 0.464 |
| 48 | 6.79 | 0.0747 | 0.1927 | 0.3792 | 0.0097 | 0.786 |

Over the whole mesh at 300 K, with the branches numbered by frequency and the means weighted by heat capacity:

| Branch | Mean THz | Heat capacity (kJ/(m³ K)) | Mean speed (km/s) | Mean width (THz) | Particle conductivity (mW/(m K)) |
| --- | --- | --- | --- | --- | --- |
| 1 | 0.62 | 23.5 | 0.773 | 0.0438 | 24.6 |
| 2 | 0.72 | 23.5 | 0.637 | 0.0382 | 33.2 |
| 3 | 0.79 | 23.5 | 0.620 | 0.0404 | 32.4 |
| 4 | 0.86 | 23.5 | 0.454 | 0.0430 | 10.2 |
| 5 | 0.94 | 23.5 | 0.407 | 0.0450 | 6.8 |
| 6 | 0.98 | 23.5 | 0.388 | 0.0410 | 6.3 |
| 7 | 1.01 | 23.5 | 0.347 | 0.0377 | 5.2 |
| 8 | 1.05 | 23.5 | 0.342 | 0.0419 | 4.9 |
| 9 | 1.08 | 23.5 | 0.394 | 0.0451 | 5.4 |
| 10 | 1.15 | 23.5 | 0.401 | 0.0468 | 5.8 |
| 11 | 1.21 | 23.5 | 0.394 | 0.0448 | 6.6 |
| 12 | 1.25 | 23.5 | 0.409 | 0.0452 | 5.7 |
| 13 | 1.32 | 23.5 | 0.434 | 0.0450 | 6.4 |
| 14 | 1.38 | 23.5 | 0.449 | 0.0466 | 7.6 |
| 15 | 1.46 | 23.5 | 0.397 | 0.0514 | 6.9 |
| 16 | 1.54 | 23.4 | 0.389 | 0.0607 | 6.6 |
| 17 | 1.63 | 23.4 | 0.445 | 0.0854 | 5.8 |
| 18 | 1.71 | 23.4 | 0.482 | 0.1137 | 7.7 |
| 19 | 1.81 | 23.4 | 0.383 | 0.1642 | 3.4 |
| 20 | 1.90 | 23.4 | 0.400 | 0.1505 | 2.6 |
| 21 | 1.96 | 23.4 | 0.415 | 0.1224 | 3.5 |
| 22 | 2.08 | 23.4 | 0.462 | 0.1287 | 3.4 |
| 23 | 2.29 | 23.3 | 0.863 | 0.1106 | 12.2 |
| 24 | 2.44 | 23.3 | 0.737 | 0.1107 | 8.5 |
| 25 | 2.54 | 23.2 | 0.602 | 0.1043 | 6.8 |
| 26 | 2.64 | 23.2 | 0.603 | 0.0930 | 7.6 |
| 27 | 2.77 | 23.2 | 0.374 | 0.0961 | 3.1 |
| 28 | 2.83 | 23.2 | 0.232 | 0.1014 | 1.0 |
| 29 | 2.89 | 23.2 | 0.182 | 0.1003 | 0.8 |
| 30 | 2.93 | 23.1 | 0.377 | 0.1031 | 3.1 |
| 31 | 3.09 | 23.1 | 0.695 | 0.0990 | 8.6 |
| 32 | 3.33 | 23.0 | 0.604 | 0.0899 | 6.5 |
| 33 | 3.62 | 22.9 | 0.923 | 0.1240 | 10.8 |
| 34 | 3.75 | 22.9 | 0.927 | 0.1186 | 12.7 |
| 35 | 3.99 | 22.8 | 0.855 | 0.1314 | 9.8 |
| 36 | 4.13 | 22.7 | 1.177 | 0.1213 | 16.1 |
| 37 | 4.25 | 22.7 | 1.246 | 0.1326 | 17.9 |
| 38 | 4.44 | 22.6 | 1.146 | 0.1412 | 13.5 |
| 39 | 4.68 | 22.5 | 1.336 | 0.1528 | 16.7 |
| 40 | 4.85 | 22.4 | 1.093 | 0.1550 | 11.3 |
| 41 | 5.09 | 22.3 | 0.889 | 0.1523 | 8.1 |
| 42 | 5.70 | 22.0 | 1.119 | 0.1547 | 12.2 |
| 43 | 6.17 | 21.7 | 0.437 | 0.1681 | 1.7 |
| 44 | 6.28 | 21.7 | 0.396 | 0.1886 | 1.5 |
| 45 | 6.43 | 21.6 | 0.395 | 0.2098 | 1.3 |
| 46 | 6.48 | 21.6 | 0.437 | 0.2329 | 1.1 |
| 47 | 6.68 | 21.4 | 0.400 | 0.2691 | 0.8 |
| 48 | 6.80 | 21.4 | 0.209 | 0.2561 | 0.2 |

The heat capacity comes to 1.10 MJ/(m³ K), and the last column to 0.395 W/(m K). The mean mode moves at 0.58 km/s and has a width of 0.11 THz, against a mean spacing between branches of 6.90/48 = 0.14 THz. Weighted by the particle conductivity, the median speed is 1.21 km/s, the median lifetime 1.9 ps and the median mean free path 2.2 nm.

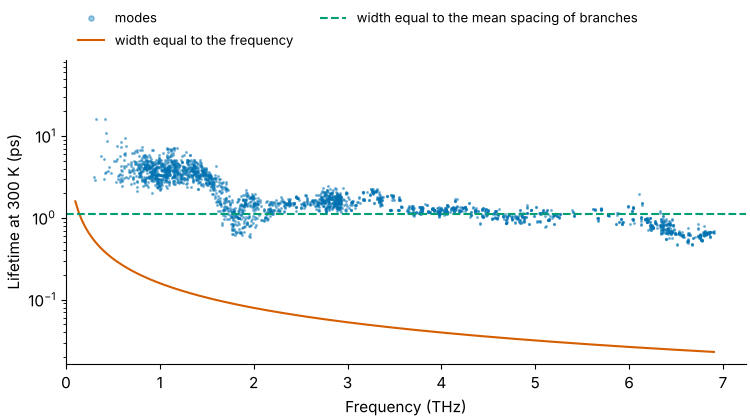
The lifetimes at 300 K of 2,500 modes of S20, picked at random from the mesh's distinct wave vectors. Modes below the dashed line overlap their neighbours, as do some above it where branches crowd. Below the solid line a mode would hardly oscillate, and none of those drawn lies there.

#### The conductivity

Conductivities are in W/(m K). x, y and z are the Cartesian axes in which the conventional cell's unit vectors are a = (1.000, −0.004, 0.000), b = (−0.225, 0.974, 0.000), c = (0.000, −0.094, 0.996).

| T (K) | xx | yy | zz | yz | xz | xy | Mean as particles | Mean between branches | Mean in total | Width ÷ frequency, capped at 100%, mean by heat capacity |
| --- | --- | --- | --- | --- | --- | --- | --- | --- | --- | --- |
| 50 | 2.897 | 0.504 | 2.069 | −0.189 | 0.004 | −0.002 | 1.761 | 0.062 | 1.823 | 0.7% |
| 100 | 1.822 | 0.275 | 1.474 | −0.135 | 0.001 | −0.002 | 1.070 | 0.120 | 1.190 | 1.4% |
| 150 | 1.345 | 0.198 | 1.150 | −0.106 | 0.001 | −0.002 | 0.757 | 0.141 | 0.898 | 2.1% |
| 200 | 1.079 | 0.160 | 0.952 | −0.088 | 0.000 | −0.001 | 0.581 | 0.149 | 0.730 | 2.8% |
| 300 | 0.793 | 0.123 | 0.728 | −0.068 | 0.000 | −0.001 | 0.395 | 0.153 | 0.548 | 4.1% |
| 400 | 0.641 | 0.105 | 0.605 | −0.056 | 0.000 | −0.001 | 0.299 | 0.152 | 0.451 | 5.5% |
| 500 | 0.548 | 0.095 | 0.526 | −0.049 | 0.000 | −0.001 | 0.240 | 0.150 | 0.390 | 6.9% |
| 600 | 0.484 | 0.089 | 0.472 | −0.043 | 0.000 | −0.001 | 0.201 | 0.148 | 0.348 | 8.2% |
| 750 | 0.418 | 0.084 | 0.414 | −0.038 | 0.000 | −0.001 | 0.161 | 0.145 | 0.305 | 10.3% |
| 900 | 0.372 | 0.081 | 0.375 | −0.034 | 0.000 | −0.001 | 0.134 | 0.142 | 0.276 | 12.4% |

At 300 K the principal values are 0.115, 0.736 and 0.793, and the terms between branches give 28% of the mean. From 300 to 600 K the mean goes as T to the power −0.65, where particles with a classical heat capacity would give −1. The value at 50 K hangs on few modes, and is the least sure.

With the heat capacity C, the mean conductivity gives the diffusivity κ/C, which sets how fast a change of temperature spreads, and the effusivity √(κC), which sets how much heat a surface takes up.

| T (K) | κ (W/(m K)) | C (MJ/(m³ K)) | Diffusivity (mm²/s) | Effusivity (W √s/(m² K)) |
| --- | --- | --- | --- | --- |
| 100 | 1.19 | 0.934 | 1.27 | 1050 |
| 300 | 0.548 | 1.10 | 0.497 | 780 |
| 600 | 0.348 | 1.12 | 0.310 | 630 |

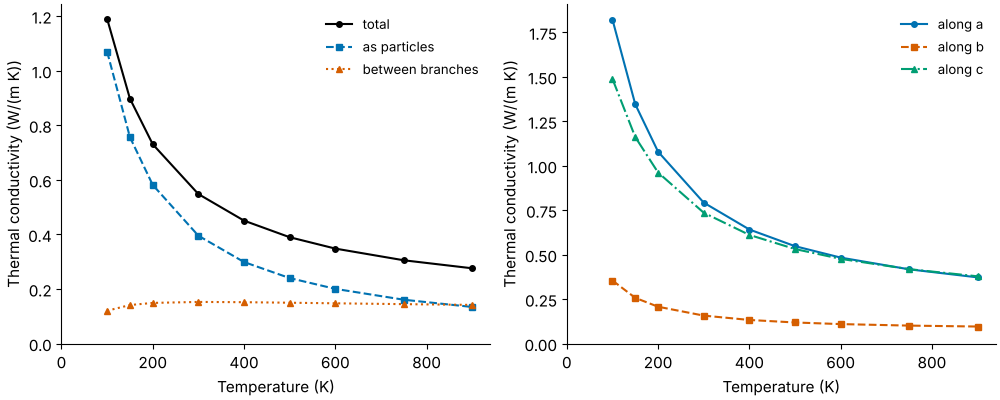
The lattice's thermal conductivity of S20, from the first run (on a mesh, with Lorentzian lines), as the mean over directions with its two parts (left), and in total along the conventional cell's axes (right).

#### Which phonons carry it

| Frequency (THz) | Particle conductivity at 300 K (mW/(m K)) |
| --- | --- |
| 0.00 to 0.35 | 20.3 |
| 0.35 to 0.69 | 60.4 |
| 0.69 to 1.04 | 42.3 |
| 1.04 to 1.38 | 39.6 |
| 1.38 to 1.73 | 24.7 |
| 1.73 to 2.07 | 13.2 |
| 2.07 to 2.42 | 13.7 |
| 2.42 to 2.76 | 24.7 |
| 2.76 to 3.11 | 8.0 |
| 3.11 to 3.45 | 13.8 |
| 3.45 to 3.80 | 20.2 |
| 3.80 to 4.14 | 21.5 |
| 4.14 to 4.49 | 34.0 |
| 4.49 to 4.83 | 25.4 |
| 4.83 to 5.18 | 13.6 |
| 5.18 to 5.52 | 5.1 |
| 5.52 to 5.87 | 5.4 |
| 5.87 to 6.21 | 5.0 |
| 6.21 to 6.56 | 3.0 |
| 6.56 to 6.90 | 1.4 |

| Mean free path up to (nm) | Share of the particle conductivity |
| --- | --- |
| 0.24 | 0.3% |
| 0.48 | 2.1% |
| 0.96 | 7.6% |
| 1.9 | 39.4% |
| 3.9 | 76.9% |
| 7.7 | 85.9% |
| 15 | 90.3% |
| 31 | 95.9% |
| 62 | 98.9% |

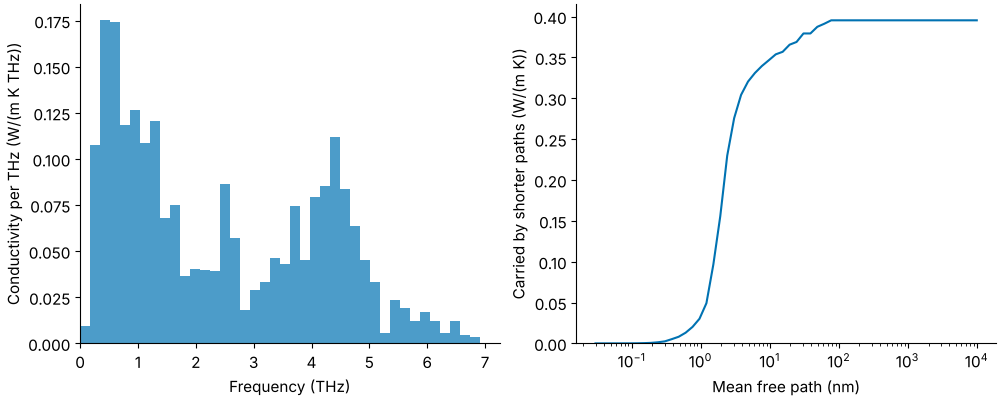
Which phonons of S20 carry the particle part of the conductivity at 300 K, by frequency (left) and accumulated over mean free path (right). Half of it comes from under 2.0 THz, and half from paths shorter than 2.2 nm.

Walls a distance L apart add a rate of about v/L to each mode. This is the mean conductivity with them, taking the terms between branches as unchanged, beside that of an isotopically pure crystal.

| T (K) | Large crystal | L = 10 nm | L = 30 nm | L = 100 nm | L = 1,000 nm | No isotopes |
| --- | --- | --- | --- | --- | --- | --- |
| 100 | 1.19 | 0.687 | 0.903 | 1.06 | 1.17 | 1.22 |
| 300 | 0.548 | 0.450 | 0.501 | 0.529 | 0.546 | 0.552 |
| 600 | 0.348 | 0.317 | 0.334 | 0.343 | 0.348 | 0.349 |

#### Convergence

At 300 K, as means over directions in W/(m K):

| Run | Wave vectors | Range of the constants (Å) | As particles | Between branches | Total |
| --- | --- | --- | --- | --- | --- |
| Main | 420 | 6.81 | 0.395 | 0.153 | 0.548 |
| Coarser mesh | 200 | 6.81 | 0.342 | 0.179 | 0.522 |
| Coarser mesh and shorter range | 200 | 5.58 | 0.394 | 0.179 | 0.573 |

The bar below also uses the test against r²SCAN+rVV10 that was made for the thermal expansion, in which the potential's harmonic forces were 1.11 times DFT's, and its anharmonic ones 1.06 times.

The runs' differences give an error bar on the mean at 300 K. Where the finer mesh gives more, what a mesh misses is taken to go as its spacing. The particle part goes as the harmonic constants to the power 3.5, over the square of the cubic ones, and the coherence roughly as the root of the harmonic ones. Scaling each set to match DFT's forces gives the last two rows.

| Source | Arithmetic | Change (W/(m K)) |
| --- | --- | --- |
| Mesh, carried on to an endless one | (0.548 − 0.522)/(∛(420/200) − 1) | 0.093 |
| Range of the constants | 0.573 − 0.522 | 0.051 |
| The potential against DFT, in the particle part | 0.395 × (1.06²/1.11^3.5 − 1) | −0.087 |
| The potential against DFT, in the coherence | 0.153 × (1/√1.11 − 1) | −0.008 |

The root of the sum of their squares is 0.137 W/(m K).

A finite mesh misses the longest sound waves, and relaxation times treat collisions that keep the crystal momentum as if they resisted the flow. Both tend to make the value too low, and leaving out four-phonon scattering and defects makes it too high.

### The polymorph's values

At 300 K the mean is 0.55 ± 0.14 W/(m K). That bar is the mean's alone, and covers the mesh and the range of the third-order constants, and the potential's difference from DFT. It doesn't cover the harmonic supercell's size, four-phonon scattering, the shift of frequencies with temperature or defects, which may matter more.

At 300 K S20 conducts 0.793, 0.157 and 0.736 W/(m K) along its conventional axes a, b and c. Half of its particle part comes from mean free paths under 2.2 nm, and grains of 30 nm would bring the mean down to 0.501 W/(m K).

This is the lattice's part alone. If it is a metal, as in the DFT that relaxed it, the electrons carry heat too and scatter the phonons, and both are left out. For Fr in S20 44% of the rms force isn't harmonic at 600 K, so that element's motion is rough from there. The values are for a perfect crystal, and assume that the phase survives at each temperature.



## Powder patterns and thermal motion of polymorph S20

DFT here is VASP in r²SCAN+rVV10.

The potential here is PET-MAD (pet-mad-s v1.6.0), an open one that learned r²SCAN and covers these elements. It has no spin–orbit coupling, and no bar covers that. Fr is given a mass of 223.02, and the heat and damage of radioactive decay are left out.

A powder pattern is how a laboratory would recognise the phase. The lines' places follow from the cell by Bragg's law, λ = 2d sin θ, and their strengths from the structure factor F = Σ f·exp(−2π² g·U·g)·exp(2πi g·r), summed over the atoms. Here g is the reciprocal vector of length 1/d, r an atom's place, U its tensor of mean square displacements, and f its scattering strength. For X-rays f starts at the atomic number and falls with sin θ/λ, and for neutrons it's a fixed length, which doesn't grow with the atomic number. Both come from standard tables for neutral, natural atoms. The wavelength is set to λ = 1.5406 Å (copper Kα₁) throughout.

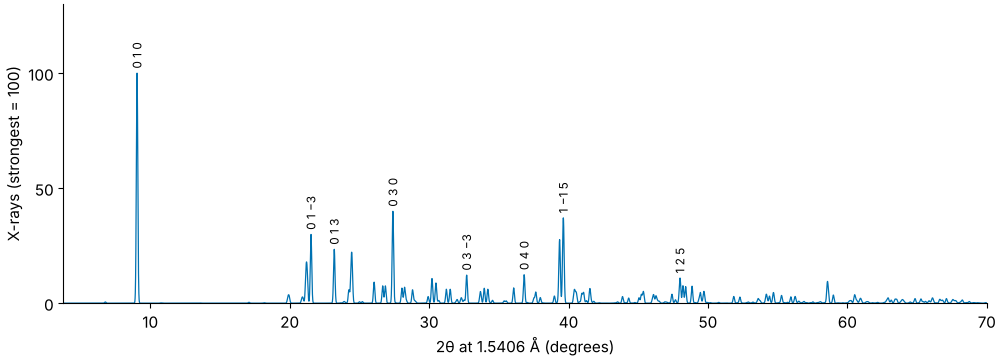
The calculated powder pattern of S20, for X-rays. Lines are given a full width of 0.12°, and some strong peaks are labelled, in the conventional cell of S20, by the reflection that adds the most at their top.

### Polymorph S20

DFT's static cell, in P1, has a = 4.546, b = 9.905 and c = 13.085 Å, with α = 94.7°, β = 90.1° and γ = 102.9°. The thermal strain comes from PET-MAD's phonons in twelve strained cells. To first order it is the elastic compliance times Σ E·γ/V, where E is a mode's energy with its zero-point part, γ its Grüneisen tensor and V the volume. At 300 K that gives 0.62%, 1.43% and 0.12% along a, b and c. The cell then has a = 4.574, b = 10.047 and c = 13.100 Å, with α = 95.5°, β = 90.0° and γ = 102.6°, which is 2.1% larger in volume. The fractional coordinates are left as DFT's.

#### Thermal motion

An atom of mass m has U = Σ E·e·e*/(m·ω²), averaged over the mesh's wave vectors and summed over the branches, where E is a mode's energy with its zero-point part and e the atom's part of its eigenvector. These come from PET-MAD's harmonic phonons, on a mesh of 18×8×6. A finite mesh misses a little of the longest waves' motion. At 300 K the distinct sites have the following, in Å², with B = 8π²U for the mean.

| Element and Wyckoff letter | x | y | z | Least U | Middle | Greatest | Mean U | B |
| --- | --- | --- | --- | --- | --- | --- | --- | --- |
| Pd a | 0.3441 | 0.5541 | 0.9529 | 0.0074 | 0.0077 | 0.0237 | 0.0129 | 1.02 |
| Pd a | 0.8482 | 0.5636 | 0.6528 | 0.0070 | 0.0081 | 0.0248 | 0.0133 | 1.05 |
| Pd a | 0.8381 | 0.5424 | 0.2510 | 0.0073 | 0.0077 | 0.0239 | 0.0130 | 1.02 |
| Pd a | 0.3146 | 0.4939 | 0.7482 | 0.0072 | 0.0078 | 0.0242 | 0.0131 | 1.03 |
| Pd a | 0.8078 | 0.4805 | 0.0463 | 0.0074 | 0.0077 | 0.0238 | 0.0130 | 1.03 |
| Pd a | 0.3048 | 0.4740 | 0.3466 | 0.0070 | 0.0080 | 0.0251 | 0.0133 | 1.05 |
| Pd a | 0.3237 | 0.5131 | 0.1499 | 0.0066 | 0.0068 | 0.0447 | 0.0193 | 1.53 |
| Pd a | 0.3248 | 0.5154 | 0.5495 | 0.0064 | 0.0071 | 0.0392 | 0.0176 | 1.39 |
| Pd a | 0.8282 | 0.5227 | 0.4499 | 0.0064 | 0.0070 | 0.0387 | 0.0174 | 1.37 |
| Pd a | 0.8288 | 0.5227 | 0.8493 | 0.0066 | 0.0068 | 0.0442 | 0.0192 | 1.52 |
| Fr a | 0.9689 | 0.8054 | 0.0812 | 0.0192 | 0.0252 | 0.0278 | 0.0240 | 1.90 |
| Fr a | 0.4630 | 0.7996 | 0.4071 | 0.0187 | 0.0256 | 0.0310 | 0.0251 | 1.98 |
| Fr a | 0.4743 | 0.8176 | 0.7601 | 0.0198 | 0.0282 | 0.0314 | 0.0265 | 2.09 |
| Fr a | 0.6898 | 0.2379 | 0.5912 | 0.0179 | 0.0258 | 0.0312 | 0.0250 | 1.97 |
| Fr a | 0.1814 | 0.2298 | 0.9178 | 0.0189 | 0.0256 | 0.0285 | 0.0243 | 1.92 |
| Fr a | 0.6785 | 0.2189 | 0.2403 | 0.0195 | 0.0281 | 0.0324 | 0.0267 | 2.11 |

| T (K) | Mean U of Pd | Mean U of Fr |
| --- | --- | --- |
| 0 | 0.0018 | 0.0019 |
| 100 | 0.0054 | 0.0086 |
| 200 | 0.0102 | 0.0169 |
| 300 | 0.0152 | 0.0253 |
| 400 | 0.0202 | 0.0337 |
| 600 | 0.0302 | 0.0504 |
| 900 | 0.0453 | 0.0756 |

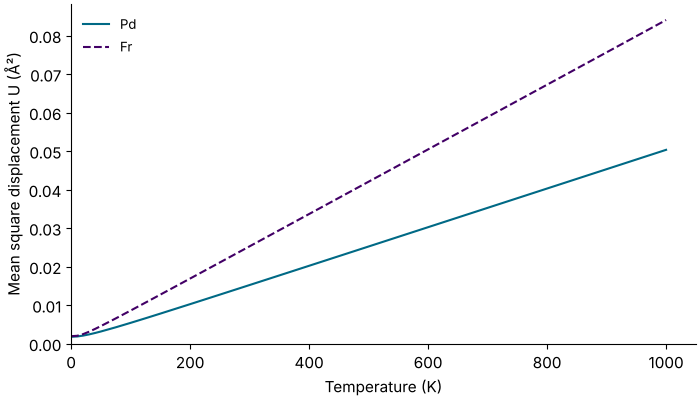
The harmonic mean square displacement along one direction in S20, averaged over directions and over each element's atoms. What remains at 0 K is zero-point motion.

#### The strongest X-ray line, worked through

For 0 1 0, d = 9.7564 Å, so 2θ = 9.06° and sin θ/λ = 0.0512 per Å. Each element's sum is over its atoms in the calculated cell of 16, and holds their phases and thermal factors.

| Element | f (electrons) | Sum, real part | Imaginary part |
| --- | --- | --- | --- |
| Pd | 45.19 | −9.716 | −1.118 |
| Fr | 85.25 | 1.450 | 0.167 |

Adding f times each sum gives |F| = 317.5 electrons. The line's strength is |F|² times the number of equivalent reflections, 2, times the Lorentz and polarisation factor (1 + cos²2θ)/(sin²θ·cos θ) = 317.9.

#### Lines

From 2θ = 3.1° to 70°, 108 distinct reflections reach 1% of the strongest for X-rays. Reflections that overlap are listed apart.

| h k l | d (Å) | 2θ (°) | Equivalents | X-ray F (electrons) | X-ray strength (strongest = 100) |
| --- | --- | --- | --- | --- | --- |
| 0 1 0 | 9.7564 | 9.06 | 2 | 317.5 | 100.0 |
| 1 0 0 | 4.4629 | 19.88 | 2 | 110.6 | 2.5 |
| 1 −1 0 | 4.4442 | 19.96 | 2 | 116.3 | 2.7 |
| 1 0 −1 | 4.2518 | 20.88 | 2 | 99.2 | 1.8 |
| 1 −1 1 | 4.2358 | 20.96 | 2 | 102.1 | 1.9 |
| 1 0 1 | 4.1934 | 21.17 | 2 | 263.0 | 12.2 |
| −1 1 1 | 4.1777 | 21.25 | 2 | 265.9 | 12.3 |
| 0 1 −3 | 4.1239 | 21.53 | 2 | 419.3 | 29.9 |
| 0 1 3 | 3.8311 | 23.20 | 2 | 401.1 | 23.4 |
| 1 1 −1 | 3.6674 | 24.25 | 2 | 208.1 | 5.7 |
| 1 0 2 | 3.6443 | 24.41 | 2 | 293.3 | 11.2 |
| 1 −2 1 | 3.6366 | 24.46 | 2 | 200.4 | 5.2 |
| −1 1 2 | 3.6338 | 24.48 | 2 | 286.6 | 10.7 |
| 0 2 −3 | 3.4169 | 26.06 | 2 | 283.2 | 9.1 |
| 1 1 −2 | 3.3394 | 26.67 | 2 | 263.3 | 7.5 |
| 1 −2 2 | 3.3162 | 26.86 | 2 | 265.0 | 7.5 |
| 0 3 0 | 3.2521 | 27.40 | 2 | 624.6 | 39.9 |
| 1 1 2 | 3.1783 | 28.05 | 2 | 258.4 | 6.5 |
| −1 2 2 | 3.1579 | 28.24 | 2 | 262.8 | 6.6 |
| 0 2 3 | 3.0962 | 28.81 | 2 | 250.0 | 5.7 |
| 1 2 0 | 2.9828 | 29.93 | 2 | 183.7 | 2.9 |
| 1 2 −1 | 2.9566 | 30.20 | 2 | 308.8 | 7.9 |
| 1 −3 0 | 2.9551 | 30.22 | 2 | 185.8 | 2.9 |
| 1 −3 1 | 2.9297 | 30.49 | 2 | 310.3 | 7.8 |
| 1 1 −3 | 2.9264 | 30.52 | 2 | 117.9 | 1.1 |
| 1 −2 3 | 2.9109 | 30.69 | 2 | 121.1 | 1.2 |
| 1 2 1 | 2.8611 | 31.24 | 2 | 279.5 | 6.0 |
| −1 3 1 | 2.8365 | 31.51 | 2 | 280.8 | 6.0 |
| 1 2 −2 | 2.7933 | 32.02 | 2 | 143.9 | 1.5 |
| 1 −3 2 | 2.7707 | 32.28 | 2 | 149.0 | 1.6 |
| 1 1 3 | 2.7656 | 32.35 | 2 | 131.2 | 1.2 |
| −1 2 3 | 2.7520 | 32.51 | 2 | 135.7 | 1.3 |
| 0 3 −3 | 2.7367 | 32.70 | 2 | 416.6 | 12.2 |
| 1 0 −4 | 2.6606 | 33.66 | 2 | 209.7 | 2.9 |
| 1 −1 4 | 2.6569 | 33.71 | 2 | 205.6 | 2.8 |
| 1 2 2 | 2.6379 | 33.96 | 2 | 316.3 | 6.5 |
| −1 3 2 | 2.6186 | 34.21 | 2 | 308.8 | 6.1 |
| 0 2 4 | 2.5939 | 34.55 | 2 | 140.1 | 1.2 |
| 0 3 3 | 2.4883 | 36.07 | 2 | 342.3 | 6.6 |
| 0 4 0 | 2.4391 | 36.82 | 2 | 474.7 | 12.2 |
| 1 1 4 | 2.3955 | 37.52 | 2 | 204.0 | 2.2 |
| 1 3 −1 | 2.3874 | 37.65 | 2 | 223.8 | 2.6 |
| −1 2 4 | 2.3866 | 37.66 | 2 | 206.3 | 2.2 |
| 1 −4 1 | 2.3675 | 37.97 | 2 | 216.6 | 2.4 |
| 1 3 −2 | 2.3084 | 38.99 | 2 | 255.0 | 3.1 |
| 1 −4 2 | 2.2905 | 39.30 | 2 | 253.9 | 3.0 |
| 2 −1 0 | 2.2871 | 39.36 | 2 | 735.4 | 25.2 |
| 1 0 −5 | 2.2736 | 39.61 | 2 | 657.1 | 19.9 |
| 1 −1 5 | 2.2713 | 39.65 | 2 | 660.5 | 20.0 |
| 2 0 0 | 2.2314 | 40.39 | 2 | 256.8 | 2.9 |
| 1 0 5 | 2.2294 | 40.43 | 2 | 227.9 | 2.3 |
| −1 1 5 | 2.2269 | 40.47 | 2 | 222.0 | 2.2 |
| 0 4 −3 | 2.2228 | 40.55 | 2 | 194.5 | 1.7 |
| 2 −2 0 | 2.2221 | 40.57 | 2 | 238.0 | 2.5 |
| 1 1 −5 | 2.2019 | 40.96 | 2 | 308.2 | 4.1 |
| 1 −2 5 | 2.1953 | 41.08 | 2 | 301.0 | 3.8 |
| 1 3 2 | 2.1852 | 41.28 | 2 | 159.8 | 1.1 |
| 0 0 6 | 2.1726 | 41.53 | 2 | 348.5 | 5.0 |
| −1 4 2 | 2.1698 | 41.59 | 2 | 158.8 | 1.0 |
| 0 2 −6 | 2.0619 | 43.87 | 2 | 279.5 | 2.9 |
| 0 4 3 | 2.0424 | 44.31 | 2 | 245.5 | 2.2 |
| 1 3 −4 | 2.0105 | 45.06 | 2 | 246.2 | 2.1 |
| 2 0 −3 | 2.0034 | 45.22 | 2 | 326.0 | 3.6 |
| 1 −4 4 | 1.9987 | 45.34 | 2 | 244.8 | 2.0 |
| 2 −2 3 | 1.9968 | 45.38 | 2 | 319.5 | 3.5 |
| 1 4 −1 | 1.9706 | 46.02 | 2 | 182.7 | 1.1 |
| 2 0 3 | 1.9671 | 46.11 | 2 | 313.2 | 3.2 |
| −2 2 3 | 1.9605 | 46.27 | 2 | 308.1 | 3.1 |
| 1 −5 1 | 1.9562 | 46.38 | 2 | 179.9 | 1.0 |
| 0 2 6 | 1.9155 | 47.42 | 2 | 343.4 | 3.6 |
| 2 1 −3 | 1.9064 | 47.66 | 2 | 215.2 | 1.4 |
| 0 3 −6 | 1.8952 | 47.96 | 2 | 302.9 | 2.7 |
| 2 −3 3 | 1.8949 | 47.97 | 2 | 230.8 | 1.6 |
| 1 2 5 | 1.8934 | 48.01 | 2 | 505.5 | 7.6 |
| −1 3 5 | 1.8862 | 48.21 | 2 | 506.1 | 7.6 |
| 2 2 0 | 1.8792 | 48.40 | 2 | 493.2 | 7.1 |
| 2 −4 0 | 1.8625 | 48.86 | 2 | 501.2 | 7.2 |
| 2 1 3 | 1.8450 | 49.36 | 2 | 191.0 | 1.0 |
| 1 3 −5 | 1.8414 | 49.46 | 2 | 396.8 | 4.4 |
| −2 3 3 | 1.8343 | 49.66 | 2 | 204.3 | 1.2 |
| 1 −4 5 | 1.8323 | 49.72 | 2 | 400.2 | 4.4 |
| 2 2 −3 | 1.7618 | 51.85 | 2 | 339.2 | 2.9 |
| 2 −4 3 | 1.7482 | 52.29 | 2 | 328.0 | 2.6 |
| 0 4 −6 | 1.7084 | 53.60 | 2 | 260.2 | 1.6 |
| 1 3 5 | 1.6919 | 54.17 | 2 | 352.2 | 2.8 |
| 2 2 3 | 1.6900 | 54.23 | 2 | 280.4 | 1.8 |
| −1 4 5 | 1.6847 | 54.42 | 2 | 343.0 | 2.6 |
| −2 4 3 | 1.6778 | 54.66 | 2 | 269.0 | 1.6 |
| 2 3 0 | 1.6763 | 54.71 | 2 | 395.8 | 3.5 |
| 2 −5 0 | 1.6606 | 55.27 | 2 | 378.9 | 3.1 |
| 1 4 −5 | 1.6423 | 55.94 | 2 | 356.4 | 2.7 |
| 1 −5 5 | 1.6340 | 56.25 | 2 | 352.8 | 2.6 |
| 2 −1 6 | 1.5753 | 58.55 | 2 | 281.9 | 1.5 |
| −2 1 6 | 1.5751 | 58.55 | 2 | 281.2 | 1.5 |
| 0 6 −3 | 1.5749 | 58.56 | 2 | 480.3 | 4.4 |
| 1 5 2 | 1.5735 | 58.62 | 2 | 438.0 | 3.6 |
| −1 6 2 | 1.5645 | 58.99 | 2 | 433.8 | 3.5 |
| 0 6 3 | 1.4758 | 62.93 | 2 | 299.3 | 1.5 |
| 2 1 6 | 1.4713 | 63.14 | 2 | 285.4 | 1.3 |
| −2 3 6 | 1.4658 | 63.41 | 2 | 279.8 | 1.2 |
| 2 −4 6 | 1.4554 | 63.91 | 2 | 254.9 | 1.0 |
| 0 1 −9 | 1.4538 | 63.99 | 2 | 262.1 | 1.1 |
| 1 6 −1 | 1.4364 | 64.86 | 2 | 333.6 | 1.7 |
| 1 −7 1 | 1.4283 | 65.27 | 2 | 328.0 | 1.6 |
| 1 3 −8 | 1.4029 | 66.61 | 2 | 270.9 | 1.1 |
| 1 −4 8 | 1.3989 | 66.82 | 2 | 270.0 | 1.0 |
| 0 7 0 | 1.3938 | 67.10 | 2 | 354.1 | 1.8 |
| 0 5 6 | 1.3852 | 67.57 | 2 | 288.8 | 1.2 |

### Limits

As a test, six supercells were drawn from the harmonic phonons' own distribution of displacements, with zero-point motion. This is the rms force that the harmonic constants miss in them, as a share of the whole, at the first of 100, 300 and 600 K where it passes 40%. A large share need not shift an element's mean frequency much.

| T (K) | All atoms of S20 | Pd | Fr |
| --- | --- | --- | --- |
| 600 | 35% | 34% | 44% |

Texture, absorption, anomalous scattering and diffuse scattering are left out. For Fr in S20 44% of the rms force isn't harmonic at 600 K, so that element's motion is rough from there. No neutron scattering length is tabulated for Fr in pymatgen, so there is no neutron pattern.

## Local structure and the atoms' vibrations of polymorph S20

The potential here is PET-MAD (pet-mad-s v1.6.0), an open one that learned r²SCAN and covers these elements. It has no spin–orbit coupling, and no bar covers that. Fr is given a mass of 223.02, and the heat and damage of radioactive decay are left out.

Total scattering and X-ray absorption fine structure see distances between atoms, blurred by vibration. Neighbours tend to move together, so the blur is less than their separate motions would give. For two atoms joined by the unit vector d, the mean square relative displacement is σ² = d·U₁·d + d·U₂·d − 2⟨(d·u₁)(d·u₂)⟩, where U is an atom's own mean square displacement and the last term is summed over all the phonons with their phases.

### Polymorph S20

The phonons are PET-MAD's, from a supercell of 160 atoms and a mesh of 18×8×6 wave vectors. Distances are those of its static structure, with no thermal expansion.

#### Near contacts

Each row is a set of contacts that symmetry makes equal, in the first shell of its two elements. Two elements are listed if their shortest distance is within 1.25 times the larger of their nearest-neighbour distances. A shell ends at the widest gap in their distances that begins within 1.35 times the shortest. σ² is in Å². The last column is the share of the two atoms' separate motion at 300 K that their moving together removes.

| Pair | Length (Å) | In the primitive cell | σ² at 20 K | σ² at 100 K | σ² at 200 K | σ² at 300 K | σ² at 450 K | σ² at 600 K | Correlation |
| --- | --- | --- | --- | --- | --- | --- | --- | --- | --- |
| Pd–Pd | 2.627 | 1 | 0.0017 | 0.0021 | 0.0032 | 0.0045 | 0.0066 | 0.0087 | 67% |
| Pd–Pd | 2.628 | 1 | 0.0017 | 0.0021 | 0.0033 | 0.0046 | 0.0067 | 0.0088 | 67% |
| Pd–Pd | 2.629 | 1 | 0.0017 | 0.0021 | 0.0032 | 0.0045 | 0.0065 | 0.0086 | 69% |
| Pd–Pd | 2.632 | 1 | 0.0017 | 0.0021 | 0.0032 | 0.0046 | 0.0066 | 0.0087 | 69% |
| Pd–Pd | 2.643 | 1 | 0.0018 | 0.0023 | 0.0036 | 0.0050 | 0.0073 | 0.0097 | 67% |
| Pd–Pd | 2.644 | 1 | 0.0018 | 0.0023 | 0.0036 | 0.0051 | 0.0074 | 0.0097 | 68% |
| Pd–Pd | 2.645 | 1 | 0.0018 | 0.0023 | 0.0036 | 0.0050 | 0.0074 | 0.0097 | 67% |
| Pd–Pd | 2.645 | 1 | 0.0018 | 0.0023 | 0.0036 | 0.0050 | 0.0074 | 0.0097 | 68% |
| Pd–Pd | 2.651 | 1 | 0.0018 | 0.0023 | 0.0036 | 0.0051 | 0.0074 | 0.0098 | 65% |
| Pd–Pd | 2.652 | 1 | 0.0018 | 0.0023 | 0.0036 | 0.0051 | 0.0075 | 0.0098 | 66% |
| Pd–Pd | 2.653 | 1 | 0.0018 | 0.0023 | 0.0036 | 0.0051 | 0.0075 | 0.0099 | 66% |
| Pd–Pd | 2.653 | 1 | 0.0018 | 0.0023 | 0.0036 | 0.0051 | 0.0074 | 0.0098 | 66% |
| Pd–Pd | 2.656 | 1 | 0.0018 | 0.0023 | 0.0037 | 0.0052 | 0.0076 | 0.0101 | 66% |
| Pd–Pd | 2.657 | 1 | 0.0018 | 0.0023 | 0.0037 | 0.0052 | 0.0076 | 0.0101 | 66% |
| Pd–Pd | 2.657 | 1 | 0.0018 | 0.0023 | 0.0037 | 0.0052 | 0.0076 | 0.0101 | 66% |
| Pd–Pd | 2.658 | 1 | 0.0018 | 0.0023 | 0.0037 | 0.0052 | 0.0076 | 0.0101 | 66% |
| Pd–Pd | 2.672 | 1 | 0.0019 | 0.0024 | 0.0039 | 0.0055 | 0.0080 | 0.0106 | 63% |
| Pd–Pd | 2.674 | 1 | 0.0019 | 0.0024 | 0.0039 | 0.0055 | 0.0081 | 0.0107 | 64% |
| Pd–Pd | 2.679 | 1 | 0.0019 | 0.0025 | 0.0040 | 0.0057 | 0.0083 | 0.0110 | 65% |
| Pd–Pd | 2.681 | 1 | 0.0019 | 0.0025 | 0.0040 | 0.0057 | 0.0084 | 0.0110 | 65% |
| Pd–Pd | 2.683 | 1 | 0.0019 | 0.0025 | 0.0041 | 0.0058 | 0.0085 | 0.0112 | 65% |
| Pd–Pd | 2.685 | 1 | 0.0019 | 0.0026 | 0.0041 | 0.0059 | 0.0086 | 0.0113 | 65% |
| Pd–Pd | 2.716 | 1 | 0.0021 | 0.0028 | 0.0046 | 0.0066 | 0.0097 | 0.0128 | 61% |
| Pd–Pd | 2.716 | 1 | 0.0021 | 0.0028 | 0.0046 | 0.0066 | 0.0097 | 0.0128 | 61% |
| Pd–Pd | 2.738 | 2 | 0.0022 | 0.0030 | 0.0051 | 0.0073 | 0.0107 | 0.0142 | 60% |
| Pd–Pd | 2.748 | 1 | 0.0022 | 0.0032 | 0.0053 | 0.0076 | 0.0112 | 0.0149 | 59% |
| Pd–Pd | 2.748 | 2 | 0.0022 | 0.0031 | 0.0052 | 0.0075 | 0.0111 | 0.0147 | 59% |
| Pd–Pd | 2.751 | 1 | 0.0022 | 0.0031 | 0.0053 | 0.0076 | 0.0112 | 0.0148 | 59% |
| Fr–Pd | 3.245 | 1 | 0.0025 | 0.0044 | 0.0080 | 0.0117 | 0.0174 | 0.0231 | 73% |
| Fr–Pd | 3.250 | 1 | 0.0025 | 0.0045 | 0.0081 | 0.0119 | 0.0177 | 0.0235 | 73% |
| Fr–Pd | 3.267 | 1 | 0.0025 | 0.0045 | 0.0081 | 0.0120 | 0.0178 | 0.0236 | 72% |
| Fr–Pd | 3.268 | 1 | 0.0025 | 0.0045 | 0.0082 | 0.0121 | 0.0180 | 0.0239 | 72% |
| Fr–Pd | 3.292 | 1 | 0.0026 | 0.0048 | 0.0088 | 0.0129 | 0.0192 | 0.0255 | 72% |
| Fr–Pd | 3.297 | 1 | 0.0026 | 0.0048 | 0.0087 | 0.0128 | 0.0191 | 0.0254 | 72% |
| Fr–Pd | 3.442 | 1 | 0.0032 | 0.0073 | 0.0137 | 0.0203 | 0.0304 | 0.0404 | 55% |
| Fr–Pd | 3.465 | 1 | 0.0033 | 0.0076 | 0.0144 | 0.0214 | 0.0319 | 0.0425 | 54% |
| Fr–Pd | 3.513 | 1 | 0.0032 | 0.0078 | 0.0147 | 0.0219 | 0.0326 | 0.0434 | 45% |
| Fr–Pd | 3.516 | 1 | 0.0032 | 0.0077 | 0.0146 | 0.0217 | 0.0324 | 0.0431 | 45% |
| Fr–Pd | 3.523 | 1 | 0.0032 | 0.0079 | 0.0151 | 0.0224 | 0.0334 | 0.0445 | 45% |
| Fr–Pd | 3.536 | 1 | 0.0033 | 0.0081 | 0.0153 | 0.0228 | 0.0340 | 0.0453 | 45% |
| Fr–Pd | 3.558 | 1 | 0.0031 | 0.0073 | 0.0139 | 0.0206 | 0.0308 | 0.0410 | 44% |
| Fr–Pd | 3.571 | 1 | 0.0031 | 0.0075 | 0.0142 | 0.0211 | 0.0314 | 0.0418 | 43% |
| Fr–Pd | 3.613 | 1 | 0.0036 | 0.0091 | 0.0173 | 0.0257 | 0.0384 | 0.0512 | 47% |
| Fr–Pd | 3.615 | 1 | 0.0036 | 0.0091 | 0.0174 | 0.0259 | 0.0387 | 0.0515 | 47% |
| Fr–Pd | 3.626 | 1 | 0.0033 | 0.0082 | 0.0155 | 0.0231 | 0.0345 | 0.0459 | 40% |
| Fr–Pd | 3.630 | 1 | 0.0033 | 0.0084 | 0.0159 | 0.0237 | 0.0353 | 0.0470 | 40% |
| Fr–Pd | 3.632 | 1 | 0.0036 | 0.0092 | 0.0176 | 0.0262 | 0.0391 | 0.0521 | 47% |
| Fr–Pd | 3.640 | 1 | 0.0036 | 0.0091 | 0.0174 | 0.0259 | 0.0386 | 0.0514 | 47% |
| Fr–Pd | 3.641 | 1 | 0.0034 | 0.0085 | 0.0162 | 0.0240 | 0.0359 | 0.0478 | 40% |
| Fr–Pd | 3.649 | 1 | 0.0033 | 0.0084 | 0.0160 | 0.0237 | 0.0354 | 0.0471 | 40% |
| Fr–Pd | 3.791 | 1 | 0.0037 | 0.0101 | 0.0195 | 0.0290 | 0.0434 | 0.0577 | 30% |
| Fr–Pd | 3.793 | 1 | 0.0036 | 0.0097 | 0.0186 | 0.0276 | 0.0413 | 0.0549 | 32% |
| Fr–Pd | 3.794 | 1 | 0.0036 | 0.0095 | 0.0181 | 0.0270 | 0.0403 | 0.0537 | 35% |
| Fr–Pd | 3.800 | 1 | 0.0036 | 0.0094 | 0.0179 | 0.0267 | 0.0398 | 0.0530 | 36% |
| Fr–Pd | 3.804 | 1 | 0.0036 | 0.0093 | 0.0179 | 0.0266 | 0.0397 | 0.0529 | 36% |
| Fr–Pd | 3.809 | 1 | 0.0036 | 0.0095 | 0.0182 | 0.0270 | 0.0404 | 0.0538 | 36% |
| Fr–Pd | 3.848 | 1 | 0.0037 | 0.0096 | 0.0183 | 0.0272 | 0.0407 | 0.0542 | 44% |
| Fr–Pd | 3.871 | 1 | 0.0040 | 0.0106 | 0.0204 | 0.0304 | 0.0454 | 0.0605 | 38% |
| Fr–Pd | 3.874 | 1 | 0.0037 | 0.0098 | 0.0187 | 0.0278 | 0.0416 | 0.0554 | 44% |
| Fr–Pd | 3.881 | 1 | 0.0040 | 0.0107 | 0.0206 | 0.0307 | 0.0460 | 0.0612 | 38% |
| Fr–Pd | 3.893 | 1 | 0.0040 | 0.0107 | 0.0206 | 0.0307 | 0.0458 | 0.0610 | 39% |
| Fr–Pd | 3.893 | 1 | 0.0040 | 0.0108 | 0.0209 | 0.0311 | 0.0465 | 0.0619 | 37% |
| Fr–Pd | 3.924 | 1 | 0.0041 | 0.0114 | 0.0219 | 0.0326 | 0.0488 | 0.0650 | 35% |
| Fr–Pd | 3.927 | 1 | 0.0042 | 0.0115 | 0.0222 | 0.0330 | 0.0494 | 0.0658 | 36% |
| Fr–Pd | 3.952 | 1 | 0.0040 | 0.0111 | 0.0214 | 0.0319 | 0.0477 | 0.0635 | 36% |
| Fr–Pd | 3.967 | 1 | 0.0042 | 0.0116 | 0.0224 | 0.0334 | 0.0499 | 0.0664 | 34% |
| Fr–Pd | 3.971 | 1 | 0.0041 | 0.0112 | 0.0217 | 0.0323 | 0.0483 | 0.0643 | 36% |
| Fr–Pd | 3.974 | 1 | 0.0042 | 0.0117 | 0.0226 | 0.0337 | 0.0503 | 0.0670 | 33% |
| Fr–Pd | 4.171 | 1 | 0.0045 | 0.0133 | 0.0258 | 0.0384 | 0.0575 | 0.0765 | 24% |
| Fr–Pd | 4.194 | 1 | 0.0045 | 0.0131 | 0.0254 | 0.0379 | 0.0567 | 0.0755 | 25% |

Where a shell is narrow, a measurement sees its thermal σ² and the static variance of its lengths added together. By kind, and split at any gap of over 0.2 Å, these are:

| Pair | Contacts in the primitive cell | Mean length (Å) | Static variance (Å²) | Thermal σ² at 20 K (Å²) | At 300 K | Range of lengths (Å) | Range of σ² at 300 K |
| --- | --- | --- | --- | --- | --- | --- | --- |
| Pd–Pd | 30 | 2.677 | 0.0016 | 0.0019 | 0.0057 | 2.627 to 2.751 | 0.0045 to 0.0076 |
| Fr–Pd | 42 | 3.689 | 0.0602 | 0.0035 | 0.0252 | 3.245 to 4.194 | 0.0117 to 0.0384 |

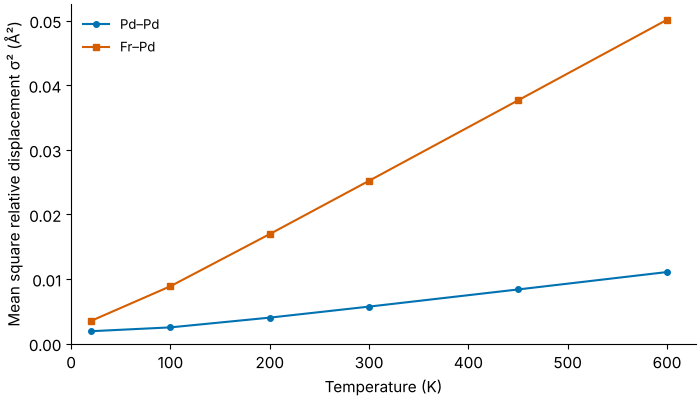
The mean σ² of each kind of near contact in S20. A stiff bond has a small value that rises slowly.

#### Pair distribution

Every pair within 13.5 Å adds a Gaussian of variance σ² at its distance. With ρᵢⱼ(r) the pairs of two elements per Å and per atom, each counted from both of its atoms, ρ the atoms per Å³ and w an element's weight, G(r) = Σ wᵢ·wⱼ·ρᵢⱼ(r)/(⟨w⟩²·r) − 4πr·ρ. Here ρ = 1/36.613. For X-rays w is taken as the atomic number. At 300 K, in 1/Å²:

| r (Å) | X-rays |
| --- | --- |
| 1.20 | −0.41 |
| 1.30 | −0.45 |
| 1.40 | −0.48 |
| 1.50 | −0.51 |
| 1.60 | −0.55 |
| 1.70 | −0.58 |
| 1.80 | −0.62 |
| 1.90 | −0.65 |
| 2.00 | −0.69 |
| 2.10 | −0.72 |
| 2.20 | −0.76 |
| 2.30 | −0.79 |
| 2.40 | −0.82 |
| 2.50 | −0.47 |
| 2.60 | 1.86 |
| 2.70 | 2.47 |
| 2.80 | 0.19 |
| 2.90 | −0.82 |
| 3.00 | −0.97 |
| 3.10 | −0.75 |
| 3.20 | −0.24 |
| 3.30 | 0.10 |
| 3.40 | 0.19 |
| 3.50 | 0.41 |
| 3.60 | 0.65 |
| 3.70 | 0.67 |
| 3.80 | 0.51 |
| 3.90 | 0.21 |
| 4.00 | −0.21 |
| 4.10 | −0.61 |
| 4.20 | −0.83 |
| 4.30 | −0.76 |
| 4.40 | −0.01 |
| 4.50 | 1.53 |
| 4.60 | 1.91 |
| 4.70 | 1.14 |
| 4.80 | 0.70 |
| 4.90 | 0.31 |
| 5.00 | −0.24 |
| 5.10 | −0.48 |
| 5.20 | 0.12 |
| 5.30 | 0.39 |
| 5.40 | −0.25 |
| 5.50 | −0.29 |
| 5.60 | 0.06 |
| 5.70 | 0.18 |
| 5.80 | 0.03 |
| 5.90 | −0.23 |
| 6.00 | −0.49 |
| 6.10 | −0.63 |
| 6.20 | −0.60 |
| 6.30 | −0.50 |
| 6.40 | −0.51 |
| 6.50 | −0.70 |
| 6.60 | −0.94 |
| 6.70 | −1.04 |
| 6.80 | −0.48 |
| 6.90 | 0.95 |
| 7.00 | 1.22 |
| 7.10 | 0.07 |
| 7.20 | −0.47 |
| 7.30 | −0.39 |
| 7.40 | −0.22 |
| 7.50 | −0.11 |
| 7.60 | −0.01 |
| 7.70 | 0.26 |
| 7.80 | 0.82 |
| 7.90 | 0.99 |
| 8.00 | 0.39 |

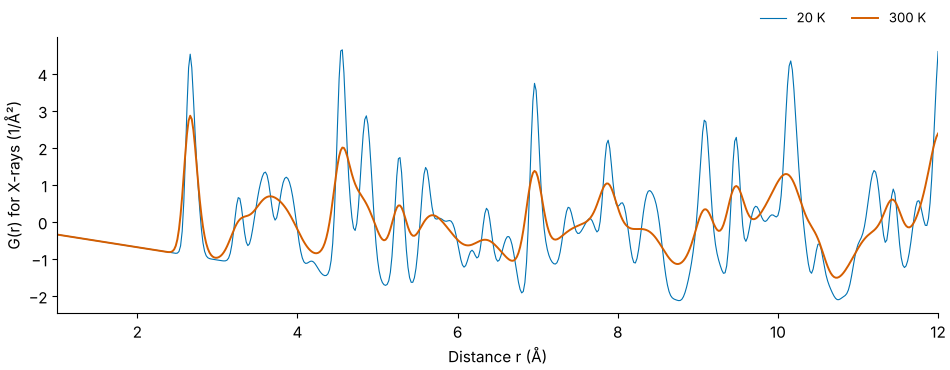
The reduced pair distribution function of S20 at 20 and 300 K, weighted for X-rays. The peaks' widths come from harmonic vibration alone, with no instrument's blur.

#### Kinetic energies and isotopes

An atom's kinetic energy K is half of its share of every mode's energy, and its mean force constant is its mass times its mean square angular frequency. K exceeds the classical 3kT/2 by an amount that, when hot, goes as the force constant over the mass, so among one element's sites the stiffest draws the heavy isotopes most. Modes too soft to count elsewhere are given their classical energy here. For a nominal isotope one unit heavier than the element's mean mass m, whether or not it has one, ln β = (K/kT − 3/2)/(m + 1), to first order in the mass. For the first site below at 300 K that is (40.124/25.852 − 1.5)/(106.42 + 1) = 0.48×10⁻³. Between two phases at equilibrium the difference of their 1000 ln β is the vibrational part of the fractionation, per thousand. In the heaviest elements the nucleus's size matters more.

| Element | Atoms | Nearest neighbour (Å) | K at 20 K (meV) | K at 300 K | K at 600 K | Force constant (N/m) | 1000 ln β at 300 K | At 600 K |
| --- | --- | --- | --- | --- | --- | --- | --- | --- |
| Pd | 1 | 2.652 | 11.740 | 40.124 | 78.235 | 115 | 0.48 | 0.12 |
| Pd | 1 | 2.651 | 11.675 | 40.103 | 78.224 | 113 | 0.48 | 0.12 |
| Pd | 1 | 2.632 | 11.922 | 40.178 | 78.262 | 119 | 0.50 | 0.13 |
| Pd | 1 | 2.629 | 11.909 | 40.176 | 78.261 | 119 | 0.50 | 0.13 |
| Pd | 1 | 2.653 | 11.732 | 40.123 | 78.234 | 115 | 0.48 | 0.12 |
| Pd | 1 | 2.653 | 11.735 | 40.119 | 78.232 | 114 | 0.48 | 0.12 |
| Pd | 1 | 2.643 | 12.017 | 40.358 | 78.354 | 135 | 0.57 | 0.14 |
| Pd | 1 | 2.627 | 12.098 | 40.338 | 78.344 | 133 | 0.56 | 0.14 |
| Pd | 1 | 2.627 | 12.143 | 40.347 | 78.349 | 134 | 0.56 | 0.14 |
| Pd | 1 | 2.644 | 12.016 | 40.356 | 78.354 | 135 | 0.57 | 0.14 |
| Fr | 1 | 3.268 | 4.833 | 38.973 | 77.654 | 35 | 0.03 | 0.01 |
| Fr | 1 | 3.292 | 4.856 | 38.977 | 77.656 | 35 | 0.03 | 0.01 |
| Fr | 1 | 3.250 | 4.707 | 38.963 | 77.649 | 33 | 0.03 | 0.01 |
| Fr | 1 | 3.297 | 4.900 | 38.983 | 77.659 | 36 | 0.04 | 0.01 |
| Fr | 1 | 3.267 | 4.824 | 38.972 | 77.653 | 34 | 0.03 | 0.01 |
| Fr | 1 | 3.245 | 4.710 | 38.964 | 77.649 | 33 | 0.03 | 0.01 |

### Limits

As a test, six supercells were drawn from the harmonic phonons' own distribution of displacements, with zero-point motion. This is the rms force that the harmonic constants miss in them, as a share of the whole, at the first of 100, 300 and 600 K where it passes 40%. A large share need not shift an element's mean frequency much.

| T (K) | All atoms of S20 | Pd | Fr |
| --- | --- | --- | --- |
| 600 | 35% | 34% | 44% |

The motion is harmonic, so the peaks are symmetric. These values have no error bar of their own. For Fr in S20 44% of the rms force isn't harmonic at 600 K, so that element's motion is rough from there. No neutron scattering length is tabulated for Fr in pymatgen, so no G(r) is given for neutrons.
